# Simulated properties of Sm4Au3Br11, polymorph S2

The nominal charges in Sm4Au3Br11 are Sm +2, Au +1 and Br -1. A structure search gave the polymorphs and their orderings their names. “The learned potential” is the interatomic potential of that search. Our DFT code, like VASP, is a plane-wave DFT code. These logs supplement a report on the compound, whose other calculations supply the inputs that aren't derived here.

S2, an ordered state, as partly relaxed in r²SCAN+rVV10 with no U, in fractional coordinates:
P1; a 7.470, b 8.358, c 18.507, α 96.3, β 101.3, γ 104.6
Sm 0.065 0.099 0.383
Sm 0.040 0.897 0.619
Sm 0.041 0.400 0.622
Sm 0.066 0.597 0.383
Sm 0.975 0.187 0.853
Sm 0.130 0.809 0.149
Sm 0.932 0.679 0.854
Sm 0.173 0.317 0.147
Au 0.530 0.832 0.997
Au 0.900 0.372 0.003
Au 0.572 0.157 0.001
Au 0.202 0.621 0.999
Au 0.897 0.049 0.005
Au 0.208 0.944 0.997
Br 0.255 0.918 0.494
Br 0.257 0.417 0.493
Br 0.328 0.333 0.990
Br 0.778 0.661 0.011
Br 0.433 0.646 0.159
Br 0.671 0.350 0.842
Br 0.671 0.877 0.839
Br 0.434 0.118 0.162
Br 0.200 0.969 0.818
Br 0.905 0.027 0.184
Br 0.907 0.499 0.185
Br 0.195 0.494 0.813
Br 0.293 0.383 0.311
Br 0.322 0.724 0.661
Br 0.819 0.112 0.690
Br 0.788 0.773 0.335
Br 0.850 0.580 0.508
Br 0.850 0.078 0.508
Br 0.286 0.882 0.311
Br 0.320 0.221 0.665
Br 0.811 0.615 0.690
Br 0.785 0.274 0.340
Sm has 6 to 8 Br at 2.86–3.43 Å; Au has 1 to 4 Br at 2.60–3.57 Å (uncounted ones from 3.31).
By those neighbours, the Sm polyhedra share corners, edges and faces with one another and form sheets; the Au polyhedra share corners and edges with one another and form chains. All the bonds between cations and anions together form sheets.

A calculation below may use another cell or other axes, or relax the structure again.

## Magnetism of Sm4Au3Br11, polymorph S2

These runs look for the magnetic ground state. They fix a Hubbard U, try several fillings of the open shells, and go on to compare spin orders where there are any to compare.

Starting structure, polymorph S2, from a relaxation in r²SCAN+rVV10 that didn't meet its tolerances
atoms  volume (Å³ an atom)
36     30.037

Our DFT code, linear response in r²SCAN+U, polymorph S2, in a first state, with U in = Sm 4.0 eV, cell repeated 1×1×1
Crystal: 36 atoms, lattice volume = 1081.347 Å³
The response gave no U.

Our DFT code, linear response in r²SCAN+U, polymorph S2, in the lowest state of the search below, with U in = Sm 4.0 eV, cell repeated 1×1×1
Crystal: 36 atoms, lattice volume = 1081.347 Å³
The response gave no U.

Mean energy of the shell's filled levels (eV), polymorph S2, and the U at which r²SCAN+U meets HSE06: U in + (HSE06 − at U in) / (at U in + 1 − at U in)
element  measured from                       HSE06   at U in  at U in + 1  U (eV)
Sm       the mean of the filled Br p levels  -0.757  -0.87    -1.454       3.81

U by element, polymorph S2. The U used comes from the state before the last search, as the mean over that element's sites, and the last column is how far it moves when recalculated in that search's lowest state
element  U used (eV)  from                           change (eV)
Sm       4.0          not calculated: a trial value  -0.19

Occupation-matrix control in r²SCAN+U, polymorph S2, Sm with 5 electrons: 37 of 38 starts converged (its two orbital bases give 37 distinct high-spin fillings), and the lowest 10 are listed.

start                                           above lowest (eV an ion)  gap (eV)  moments (μB)
↑ x3 x(y2-z2) y(z2-x2) z(x2-y2) xyz, ↓ none     0.0000                    0.00      Sm |m| 5.27 to 5.33
↑ y3 x(y2-z2) y(z2-x2) z(x2-y2) xyz, ↓ none     0.0006                    0.00      Sm |m| 5.27 to 5.33
↑ xz2 z(x2-y2) xyz x(x2-3y2) y(3x2-y2), ↓ none  0.0023                    0.00      Sm |m| 5.27 to 5.33
↑ xz2 yz2 z(x2-y2) xyz x(x2-3y2), ↓ none        0.0040                    0.00      Sm |m| 5.27 to 5.33
↑ xz2 yz2 z(x2-y2) xyz y(3x2-y2), ↓ none        0.0040                    0.00      Sm |m| 5.27 to 5.33
↑ yz2 z(x2-y2) xyz x(x2-3y2) y(3x2-y2), ↓ none  0.0040                    0.00      Sm |m| 5.27 to 5.33
↑ x3 y3 y(z2-x2) z(x2-y2) xyz, ↓ none           0.0040                    0.00      Sm |m| 5.27 to 5.33
↑ x3 y3 z3 x(y2-z2) y(z2-x2), ↓ none            0.0041                    0.00      Sm |m| 5.27 to 5.33
↑ x3 z3 x(y2-z2) y(z2-x2) xyz, ↓ none           0.0050                    0.00      Sm |m| 5.27 to 5.33
↑ x3 z3 y(z2-x2) z(x2-y2) xyz, ↓ none           0.0069                    0.00      Sm |m| 5.27 to 5.33

The routes to the ground state at that U, polymorph S2. Each is named for its start, which the run is free to leave. The fillings tried have the nominal charge's count of electrons, or one within an electron of it. Where none of them beat the state that the search began with, an element's lowest filling is that state's
route                          E (eV)         gap (eV)  moments (μB)
lowest of all                  -206543.10604  0.0       Sm +5.28,+5.27,+5.31,+5.29,+5.33,+5.32,+5.32,+5.31
each element's lowest filling  -206543.10595  0.0       Sm +5.28,+5.27,+5.31,+5.29,+5.33,+5.32,+5.32,+5.31
Our code's search              not converged            none
U-ramping                      not converged            none

Unlike fillings after relaxation of the cell and atoms in r²SCAN+U+D4, polymorph S2. The spin orders are calculated on filling 1
state      atoms  volume (Å³ an atom)  space group  E (eV)         gap (eV)  moments (μB)
filling 1  36     30.402               P-1          -206547.74234  0.0       Sm +5.25,+5.25,+5.30,+5.29,+5.43,+5.45,+5.53,+5.52
filling 2  36     30.431               P-1          -206547.68328  0.0       Sm +5.26,+5.24,+5.30,+5.29,+5.44,+5.45,+5.52,+5.52
filling 3  36     30.188               P1           -206541.4587   0.0       Sm +1.00,+5.43,+1.00,+5.44,+5.57,+5.46,+3.02,+5.55

The same in HSE06+D4, polymorph S2
state      E (eV)         gap (eV)  moments (μB)
filling 2  -206222.06232  0.0       Sm +5.23,+5.21,+5.28,+5.27,+5.40,+5.40,+5.50,+5.50

The primitive cell to which the supercells and wavevectors below refer, and its spins, polymorph S2
a =   7.4065  -0.1291   0.0373  (Å; length 7.408)
b =  -2.2257   8.0299   0.1143  (Å; length 8.333)
c =  -3.4437  -2.6526  18.4322  (Å; length 18.938)
element  fractional position   moment (μB)
Sm       0.0471 0.1033 0.3864  +5.25
Sm       0.0593 0.8919 0.6146  +5.25
Sm       0.0658 0.3979 0.6221  +5.30
Sm       0.0404 0.5974 0.3783  +5.29
Sm       0.0003 0.1677 0.8549  +5.43
Sm       0.1051 0.8268 0.1460  +5.45
Sm       0.0030 0.6677 0.8622  +5.53
Sm       0.1028 0.3268 0.1386  +5.52

Collinear spin orders in r²SCAN+U, polymorph S2, with the occupation matrices held (which in tests changed such energies by up to about a third): the lowest 14 of 33, each against parallel spins in its own supercell (rows of the matrix on the primitive cell)
supercell    spins             above parallel (meV a primitive cell)  gap (eV)
100/010/002  uuuuududdddddddd  0.234                                  0.00
100/010/001  uuuuudud          0.705                                  0.00
101/010/002  ddddududuuuududu  1.218                                  0.01
100/010/001  uddududu          3.885                                  0.00
110/020/001  ududuuuddududddu  7.580                                  0.01
100/010/001  uuddddud          9.831                                  0.00
100/010/001  uduuuuuu          9.854                                  0.00
110/020/001  ududdduududuuddd  12.244                                 0.00
110/020/001  uddududdduududuu  13.154                                 0.00
100/010/001  uuuuuudd          13.394                                 0.00
100/010/001  uuuudddd          13.408                                 0.00
100/010/001  ududdudu          14.729                                 0.00
110/020/001  uuuuudduddddduud  15.342                                 0.00
100/010/001  uudduddd          15.498                                 0.00

The order that is called the lowest from here on, polymorph S2
uuuuuuuu in 100/010/001

Heisenberg fit, E = −Σ J s·s′ over pairs of unit spins within 7.75 Å, polymorph S2: 33 orders, rms energy 18.593 meV, rms miss of an order that is left out 5.040 meV
pair   distance (Å)  pairs a cell  J (meV)         error (meV)
Sm–Sm  4.14–4.18     6             1.180           0.218
Sm–Sm  4.19–4.19     2             0.761           0.479
Sm–Sm  4.78–4.78     1             1.567           0.593
Sm–Sm  4.89–4.90     2             0.888           0.382
Sm–Sm  4.97–5.01     3             0.874           0.330
Sm–Sm  5.07–5.09     4             0.337           0.255
Sm–Sm  5.21–5.21     2             0.411           0.377
Sm–Sm  5.31–5.31     2             -0.230          0.350
Sm–Sm  6.17–6.17     1             not determined
Sm–Sm  6.41–6.41     1             not determined
Sm–Sm  7.09–7.09     1             not determined
Sm–Sm  7.25–7.28     5             not determined
Sm–Sm  7.37–7.42     16            not determined
Sm–Sm  7.57–7.57     1             not determined
Sm–Sm  7.65–7.69     6             not determined

Classical Monte Carlo on the fitted couplings, without anisotropy, polymorph S2. Those that aren't determined keep the damped fit's own values. The order parameter m is the root of the spins' share in their strongest wavevector, and the other columns are the largest cell's. χ is from the net moment's mean square with nothing subtracted, so in a cell with a net moment it grows with the cell
T (K)  m, 384 spins  m, 768 spins  m, 3840 spins  C (k_B a spin)  χ (μB/T a spin)  net moment / saturation  wavevector
2.99   0.881         0.877         0.877          1.05            4.36             0.020                    0 0 0.5
3.97   0.838         0.837         0.833          1.07            4.87             0.025                    0 0 0.5
5      0.786         0.774         0.774          1.34            5.75             0.030                    0 0 0.5
6.52   0.694         0.698         0.695          1.11            4.73             0.032                    0 0 0.5
8.65   0.540         0.522         0.485          1.33            6.26             0.043                    0 0 0.5
10.7   0.384         0.298         0.167          1.58            7.72             0.054                    0.083 0 0.5
14.2   0.281         0.211         0.106          0.66            2.66             0.035                    0.083 0 0.5
18.8   0.255         0.190         0.092          0.41            1.11             0.026                    0 0 0.25
23.3   0.249         0.182         0.088          0.24            0.681            0.023                    0.083 0 0.75

Peaks in that Monte Carlo, polymorph S2
spins  peak of m's variance (K)  maximum of smoothed C (K)  its height (k_B a spin)
384    9.18                      9.28                       1.54
768    8.97                      9.28                       1.65
3840   9.56                      9.28                       1.76
peak of m's variance for 8 sets of couplings drawn from the fit's errors, each cooled through half as many temperatures, 384 spins (K): 8.66, 5.57, 2.77, 8.36, 2.84, 10.05, 5.74, 8.91
their standard deviation (K): 2.81
m at the lowest temperature (0.413 K), from the smallest cell to the largest: 0.985, 0.984, 0.984
the largest cell's strongest wavevector at the 47 temperatures below the peak: 0 0 0.5 at 47
its highest m there: 0.984

The lowest order after its own relaxation in r²SCAN+U+D4, polymorph S2
state         atoms  volume (Å³ an atom)  space group  E (eV)        gap (eV)  moments (μB)
lowest order  36     30.405               P1           -206547.7359  0.0       Sm +5.24,+5.24,+5.31,+5.29,+5.43,+5.45,+5.53,+5.52

The calculations on polymorph S2 stopped here
The hybrid's relaxation didn't end.

### Limits

An order is the lowest only among the collinear ones that were tried, and on the one state of the open shells that they started from. Any temperature is for classical spins with fitted couplings. For an open f shell that isn't half filled, those leave out the shell's large anisotropy, and the temperature is no prediction.

## Thermal expansion and heat capacity of polymorph S2

The phonons here are calculated in the learned interatomic potential that was used for the structure search.

A harmonic crystal doesn't expand. A real one does because its frequencies change with strain, so that straining it can lower the phonons' free energy at the cost of some elastic energy. Two routes are taken. The first expands to first order about the static structure, which gives every direction. The second finds the least of the free energy over several volumes, which also gives the bulk modulus against temperature, but it keeps the static shape of the cell at each volume. Neither includes the change of frequency that the phonons' own amplitudes bring.

### Polymorph S2

The structure (P1, 36 atoms) was taken from DFT and relaxed again in the learned potential, since phonons need a structure at rest in the forces that are used. Its volume went from 30.037 to 29.272 Å³ per atom, a change of −2.5%, and the furthest that an atom moved within the cell was 0.261 Å. The conventional cell is then a = 7.595, b = 8.307 and c = 17.774 Å, with α = 96.4°, β = 101.2° and γ = 103.7°.

The force constants come from moving each of the 36 atoms of the primitive cell by ±0.02 Å along three axes, in a supercell of 1440 atoms whose shortest repeat is 38.0 Å. On a mesh of 10×10×4 wave vectors, which avoids Γ, the frequencies reach 6.15 THz and average 3.16 THz. The lowest is 0.13 THz, so none is imaginary.

The mesh's modes are spread as follows, per atom of the crystal. Each mode is divided among the elements by their shares of its kinetic energy.

| Frequency (THz) | All | Br | Sm | Au |
| --- | --- | --- | --- | --- |
| 0.00 to 0.21 | 0.0011 | 0.0005 | 0.0003 | 0.0003 |
| 0.21 to 0.41 | 0.0136 | 0.0061 | 0.0041 | 0.0034 |
| 0.41 to 0.62 | 0.0496 | 0.0144 | 0.0096 | 0.0256 |
| 0.62 to 0.82 | 0.0610 | 0.0200 | 0.0143 | 0.0267 |
| 0.82 to 1.03 | 0.0782 | 0.0244 | 0.0206 | 0.0332 |
| 1.03 to 1.23 | 0.0707 | 0.0251 | 0.0233 | 0.0223 |
| 1.23 to 1.44 | 0.0810 | 0.0308 | 0.0301 | 0.0200 |
| 1.44 to 1.64 | 0.1114 | 0.0422 | 0.0456 | 0.0236 |
| 1.64 to 1.85 | 0.1111 | 0.0347 | 0.0333 | 0.0431 |
| 1.85 to 2.05 | 0.1022 | 0.0499 | 0.0288 | 0.0235 |
| 2.05 to 2.26 | 0.1328 | 0.0773 | 0.0242 | 0.0313 |
| 2.26 to 2.46 | 0.1685 | 0.1117 | 0.0345 | 0.0222 |
| 2.46 to 2.67 | 0.1660 | 0.1156 | 0.0306 | 0.0198 |
| 2.67 to 2.87 | 0.1492 | 0.1114 | 0.0253 | 0.0125 |
| 2.87 to 3.08 | 0.1331 | 0.0967 | 0.0226 | 0.0138 |
| 3.08 to 3.28 | 0.1344 | 0.0972 | 0.0213 | 0.0160 |
| 3.28 to 3.49 | 0.1615 | 0.1307 | 0.0184 | 0.0124 |
| 3.49 to 3.69 | 0.1622 | 0.1232 | 0.0260 | 0.0130 |
| 3.69 to 3.90 | 0.2218 | 0.1785 | 0.0276 | 0.0157 |
| 3.90 to 4.10 | 0.1271 | 0.0957 | 0.0219 | 0.0095 |
| 4.10 to 4.31 | 0.0872 | 0.0551 | 0.0229 | 0.0092 |
| 4.31 to 4.51 | 0.0885 | 0.0559 | 0.0264 | 0.0061 |
| 4.51 to 4.72 | 0.0914 | 0.0555 | 0.0245 | 0.0114 |
| 4.72 to 4.92 | 0.1225 | 0.0805 | 0.0289 | 0.0131 |
| 4.92 to 5.13 | 0.1326 | 0.0919 | 0.0311 | 0.0096 |
| 5.13 to 5.33 | 0.1129 | 0.0640 | 0.0349 | 0.0140 |
| 5.33 to 5.54 | 0.0761 | 0.0351 | 0.0295 | 0.0115 |
| 5.54 to 5.74 | 0.0242 | 0.0086 | 0.0055 | 0.0101 |
| 5.74 to 5.95 | 0.0004 | 0.0002 | 0.0002 | 0.0000 |
| 5.95 to 6.15 | 0.0278 | 0.0006 | 0.0001 | 0.0271 |

#### Heat capacity and entropy

With x = hν/kT, a mode adds k·x²eˣ/(eˣ − 1)² to the heat capacity, k[x/(eˣ − 1) − ln(1 − e⁻ˣ)] to the entropy, and hν/2 + kT ln(1 − e⁻ˣ) to the free energy. These are averaged over the mesh, and given per atom. The mean square frequency is 11.79 THz², which corresponds to a Debye temperature of (h/k)·√(5⟨ν²⟩/3) = 213 K.

| T (K) | Free energy (meV) | Energy (meV) | Entropy (k) | Cv (k) | Cv (J/(g K)) |
| --- | --- | --- | --- | --- | --- |
| 0 | 19.58 | 19.58 | 0.0000 | 0.0000 | 0.0000 |
| 30 | 19.20 | 20.33 | 0.4392 | 0.7989 | 0.0577 |
| 40 | 18.70 | 21.20 | 0.7240 | 1.1945 | 0.0863 |
| 50 | 17.95 | 22.38 | 1.0287 | 1.5380 | 0.1111 |
| 75 | 14.91 | 26.39 | 1.7750 | 2.1237 | 0.1534 |
| 100 | 10.36 | 31.34 | 2.4338 | 2.4396 | 0.1763 |
| 125 | 4.50 | 36.80 | 2.9990 | 2.6172 | 0.1891 |
| 150 | −2.50 | 42.56 | 3.4864 | 2.7241 | 0.1968 |
| 200 | −19.32 | 54.58 | 4.2880 | 2.8388 | 0.2051 |
| 250 | −39.22 | 66.94 | 4.9281 | 2.8949 | 0.2092 |
| 300 | −61.63 | 79.49 | 5.4590 | 2.9263 | 0.2114 |
| 350 | −86.15 | 92.14 | 5.9116 | 2.9455 | 0.2128 |
| 400 | −112.49 | 104.86 | 6.3058 | 2.9581 | 0.2137 |
| 450 | −140.43 | 117.63 | 6.6547 | 2.9668 | 0.2144 |
| 500 | −169.79 | 130.43 | 6.9677 | 2.9731 | 0.2148 |
| 600 | −232.24 | 156.08 | 7.5105 | 2.9813 | 0.2154 |
| 700 | −298.99 | 181.80 | 7.9705 | 2.9862 | 0.2158 |
| 800 | −369.43 | 207.55 | 8.3695 | 2.9894 | 0.2160 |
| 900 | −443.10 | 233.32 | 8.7217 | 2.9916 | 0.2162 |
| 1000 | −519.64 | 259.10 | 9.0370 | 2.9932 | 0.2163 |

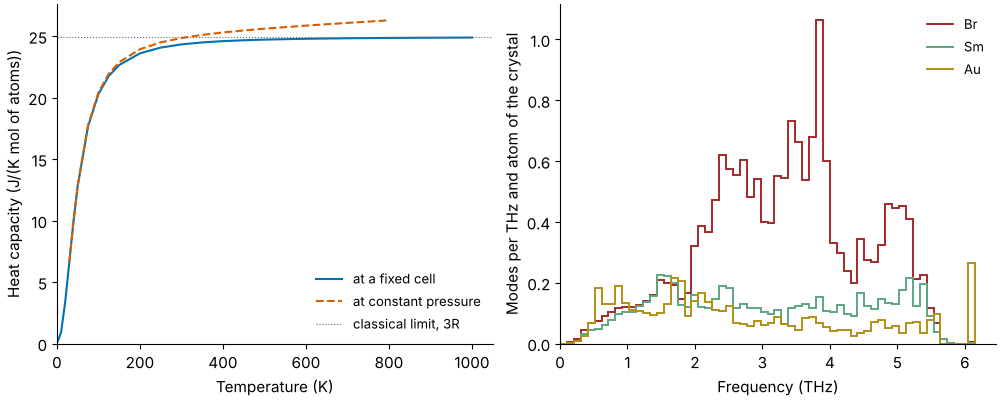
The lattice's heat capacity in S2 (left), and the density of the phonons from which it comes, divided among the elements by their shares of each mode's kinetic energy (right). The curve at constant pressure ends before the strain from warming passes 1.7% in the mean or 3% in one direction.

#### Stiffness

The cell was strained by ±0.6% in each of the six Voigt directions, with shears as engineering strains, and its atoms were relaxed each time. x, y and z are the Cartesian axes in which the conventional cell's unit vectors are a = (1.000, 0.010, 0.008), b = (−0.247, 0.969, 0.002), c = (−0.200, −0.168, 0.965). Stresses are in GPa, and positive in tension.

| Strain | xx | yy | zz | yz | xz | xy | Energy (meV/atom) | Largest shift (Å) |
| --- | --- | --- | --- | --- | --- | --- | --- | --- |
| +xx | 0.203 | 0.120 | 0.078 | 0.015 | −0.002 | −0.055 | 0.115 | 0.018 |
| −xx | −0.220 | −0.127 | −0.082 | −0.016 | 0.002 | 0.056 | 0.122 | 0.017 |
| +yy | 0.121 | 0.390 | 0.120 | −0.011 | −0.011 | −0.039 | 0.220 | 0.021 |
| −yy | −0.127 | −0.397 | −0.123 | 0.010 | 0.011 | 0.041 | 0.220 | 0.030 |
| +zz | 0.080 | 0.120 | 0.308 | −0.013 | −0.038 | −0.007 | 0.174 | 0.029 |
| −zz | −0.087 | −0.127 | −0.334 | 0.014 | 0.045 | 0.006 | 0.184 | 0.029 |
| +yz | 0.014 | −0.014 | −0.016 | 0.090 | −0.006 | −0.021 | 0.053 | 0.010 |
| −yz | −0.013 | 0.013 | 0.010 | −0.090 | 0.008 | 0.022 | 0.053 | 0.009 |
| +xz | −0.006 | −0.014 | −0.048 | −0.007 | 0.049 | 0.006 | 0.027 | 0.014 |
| −xz | 0.007 | 0.015 | 0.043 | 0.005 | −0.047 | −0.005 | 0.029 | 0.014 |
| +xy | −0.054 | −0.037 | −0.006 | −0.023 | 0.006 | 0.076 | 0.045 | 0.014 |
| −xy | 0.051 | 0.036 | 0.006 | 0.022 | −0.006 | −0.076 | 0.042 | 0.014 |

Each column of the stiffness is the difference between two such stresses over 0.012. So C₁₁ = (0.203 − (−0.220))/0.012 = 35.3 GPa. Making the matrix symmetric and giving it the relaxed structure's symmetry changes no entry by more than 0.4 GPa.

| C (GPa) | xx | yy | zz | yz | xz | xy |
| --- | --- | --- | --- | --- | --- | --- |
| xx | 35.3 | 20.6 | 13.6 | 2.4 | −0.7 | −9.0 |
| yy | 20.6 | 65.6 | 20.5 | −2.0 | −2.1 | −6.4 |
| zz | 13.6 | 20.5 | 53.6 | −2.2 | −7.2 | −1.0 |
| yz | 2.4 | −2.0 | −2.2 | 15.0 | −1.1 | −3.6 |
| xz | −0.7 | −2.1 | −7.2 | −1.1 | 7.9 | 0.9 |
| xy | −9.0 | −6.4 | −1.0 | −3.6 | 0.9 | 12.6 |

Its least eigenvalue is 6.2 GPa, so it resists every strain. Its inverse is the compliance S, and one over the sum of S's upper left nine entries is the static bulk modulus under even pressure, 22.7 GPa.

#### Grüneisen parameters

The force constants were calculated again in each of the twelve strained cells. A mode with eigenvector e and angular frequency ω then has γᵢ = −⟨e|∂D/∂εᵢ|e⟩/(2ω²) = −∂ln ω/∂εᵢ, where D is the dynamical matrix, and its volume parameter is the mean of γ along x, y and z. The optical modes at Γ are these. Modes within 0.005 THz share their mean. No separate long-range electric term is added to the phonons, so the splitting of longitudinal from transverse optical modes is missing at Γ and rough near it.

| Mode | THz | Mostly | γ xx | γ yy | γ zz | γ volume |
| --- | --- | --- | --- | --- | --- | --- |
| 4 | 0.54 | Au 53% | −4.43 | −10.66 | 5.52 | −3.19 |
| 5 | 0.62 | Au 72% | 2.96 | −0.94 | 0.05 | 0.69 |
| 6 | 0.71 | Au 42% | 0.59 | −1.81 | 5.11 | 1.30 |
| 7 | 0.81 | Au 38% | 1.55 | 1.20 | 3.04 | 1.93 |
| 8 | 0.86 | Br 42% | −0.82 | −0.63 | 3.10 | 0.55 |
| 9 | 0.91 | Au 80% | −2.87 | −3.84 | 3.68 | −1.01 |
| 10 | 1.14 | Br 39% | 1.98 | 1.42 | 1.47 | 1.63 |
| 11 | 1.26 | Au 49% | −1.44 | −1.65 | 1.74 | −0.45 |
| 12 | 1.32 | Sm 36% | 0.35 | 0.53 | 4.33 | 1.74 |
| 13 | 1.48 | Sm 53% | 0.35 | 0.46 | 0.45 | 0.42 |
| 14 | 1.49 | Sm 51% | 0.13 | 0.42 | 0.63 | 0.40 |
| 15 | 1.54 | Sm 47% | 0.25 | 0.93 | 1.52 | 0.90 |
| 16 | 1.57 | Br 41% | 0.73 | 1.27 | 1.42 | 1.14 |
| 17 | 1.57 | Sm 49% | 0.26 | 0.58 | 2.23 | 1.02 |
| 18 | 1.67 | Sm 49% | −0.08 | 0.91 | 1.58 | 0.80 |
| 19 | 1.67 | Au 61% | 0.01 | 0.54 | 3.67 | 1.41 |
| 20 | 1.81 | Sm 38% | 0.54 | 0.37 | 2.53 | 1.15 |
| 21 | 1.82 | Au 66% | 0.54 | 0.37 | 2.53 | 1.15 |
| 22 | 1.93 | Br 52% | 0.65 | 0.37 | 3.85 | 1.62 |
| 23 | 1.97 | Br 44% | 0.26 | 0.09 | 2.67 | 1.01 |
| 24 | 2.00 | Br 90% | 1.06 | −0.40 | 5.95 | 2.20 |
| 25 | 2.04 | Au 44% | 1.14 | 0.81 | 1.74 | 1.23 |
| 26 | 2.06 | Br 48% | 0.21 | 0.13 | 3.93 | 1.42 |
| 27 | 2.07 | Br 41% | 0.30 | 0.55 | 2.55 | 1.13 |
| 28 | 2.15 | Au 49% | 0.07 | 0.11 | 2.41 | 0.86 |
| 29 | 2.22 | Br 62% | 0.98 | 1.89 | 0.79 | 1.22 |
| 30 | 2.25 | Br 78% | 0.61 | 1.69 | 1.77 | 1.36 |
| 31 | 2.29 | Br 61% | 0.61 | 1.33 | 2.30 | 1.41 |
| 32 | 2.39 | Br 68% | 1.11 | 1.70 | 1.61 | 1.48 |
| 33 | 2.41 | Br 81% | 0.66 | 1.31 | 2.25 | 1.41 |
| 34 | 2.43 | Br 75% | 0.66 | 2.02 | 2.54 | 1.74 |
| 35 | 2.43 | Br 47% | 0.99 | 0.69 | 1.48 | 1.05 |
| 36 | 2.47 | Br 78% | 0.92 | 1.32 | 2.26 | 1.50 |
| 37 | 2.50 | Br 84% | 1.10 | 1.31 | 2.26 | 1.56 |
| 38 | 2.54 | Br 62% | 1.23 | 1.11 | 1.34 | 1.23 |
| 39 | 2.64 | Br 66% | 0.97 | 0.91 | 2.04 | 1.31 |
| 40 | 2.64 | Br 69% | 0.85 | 1.09 | 2.09 | 1.34 |
| 41 | 2.68 | Br 76% | 0.86 | 1.34 | 1.60 | 1.27 |
| 42 | 2.68 | Br 79% | 0.86 | 1.34 | 1.60 | 1.27 |
| 43 | 2.72 | Br 91% | 0.75 | 0.92 | 3.27 | 1.65 |
| 44 | 2.76 | Br 74% | 1.01 | 1.46 | 1.14 | 1.20 |
| 45 | 2.77 | Br 73% | 0.60 | 0.39 | 3.10 | 1.36 |
| 46 | 2.84 | Br 71% | 0.82 | 1.37 | 1.35 | 1.18 |
| 47 | 2.88 | Br 69% | 0.92 | 1.21 | 2.79 | 1.64 |
| 48 | 2.93 | Br 83% | 0.71 | 1.18 | 1.91 | 1.27 |
| 49 | 2.99 | Br 75% | 1.00 | 0.99 | 2.54 | 1.51 |
| 50 | 3.03 | Br 81% | 0.55 | 1.41 | 0.97 | 0.98 |
| 51 | 3.05 | Br 79% | 0.59 | 0.82 | 1.68 | 1.03 |
| 52 | 3.08 | Br 73% | 0.32 | 0.77 | 0.85 | 0.65 |
| 53 | 3.14 | Br 84% | 0.26 | 0.78 | 0.62 | 0.55 |
| 54 | 3.21 | Br 85% | 0.58 | 1.12 | 1.22 | 0.97 |
| 55 | 3.22 | Br 89% | 0.55 | 1.67 | 1.19 | 1.14 |
| 56 | 3.23 | Br 58% | 0.51 | 0.57 | 1.66 | 0.92 |
| 57 | 3.26 | Au 65% | 2.48 | 0.14 | 0.99 | 1.20 |
| 58 | 3.29 | Br 84% | 0.55 | 0.74 | 1.19 | 0.83 |
| 59 | 3.32 | Br 81% | 1.17 | 0.52 | 1.67 | 1.12 |
| 60 | 3.38 | Br 87% | 0.62 | 1.44 | 1.11 | 1.06 |
| 61 | 3.40 | Br 84% | 0.51 | 1.58 | 1.00 | 1.03 |
| 62 | 3.44 | Br 77% | 0.45 | 1.51 | 0.86 | 0.94 |
| 63 | 3.50 | Br 77% | 0.43 | 1.18 | 0.65 | 0.75 |
| 64 | 3.51 | Br 94% | 0.54 | 0.41 | 2.40 | 1.11 |
| 65 | 3.56 | Br 61% | 0.74 | 0.58 | 0.82 | 0.71 |
| 66 | 3.59 | Br 77% | 0.48 | 1.29 | 1.09 | 0.95 |
| 67 | 3.60 | Br 79% | 0.71 | 1.25 | 0.89 | 0.95 |
| 68 | 3.67 | Br 59% | 0.74 | 1.00 | 0.69 | 0.81 |
| 69 | 3.73 | Br 86% | 0.53 | 1.33 | 0.72 | 0.86 |
| 70 | 3.75 | Br 84% | 0.35 | 1.44 | 0.73 | 0.84 |
| 71 | 3.77 | Br 84% | 0.43 | 1.08 | 0.94 | 0.82 |
| 72 | 3.83 | Br 84% | 0.50 | 1.15 | 0.80 | 0.82 |
| 73 | 3.85 | Br 70% | 0.47 | 1.29 | 0.83 | 0.86 |
| 74 | 3.87 | Br 83% | 0.66 | 1.11 | 1.12 | 0.97 |
| 75 | 3.87 | Br 86% | 0.66 | 1.11 | 1.12 | 0.97 |
| 76 | 3.92 | Br 92% | 0.34 | 1.00 | 0.89 | 0.74 |
| 77 | 3.96 | Br 83% | 0.60 | 0.94 | 0.87 | 0.80 |
| 78 | 3.98 | Br 62% | 0.65 | 1.37 | 1.08 | 1.03 |
| 79 | 3.99 | Br 65% | 0.50 | 1.43 | 1.04 | 0.99 |
| 80 | 4.08 | Br 73% | 0.63 | 1.27 | 0.86 | 0.92 |
| 81 | 4.09 | Br 59% | 0.96 | 1.53 | 0.92 | 1.14 |
| 82 | 4.12 | Br 64% | 0.62 | 1.48 | 1.16 | 1.09 |
| 83 | 4.18 | Au 77% | 0.91 | 2.33 | 0.29 | 1.18 |
| 84 | 4.26 | Br 72% | 0.32 | 1.29 | 1.01 | 0.87 |
| 85 | 4.28 | Br 65% | 0.58 | 1.38 | 0.80 | 0.92 |
| 86 | 4.33 | Br 79% | 0.50 | 1.49 | 1.20 | 1.07 |
| 87 | 4.44 | Br 76% | 0.27 | 1.37 | 1.32 | 0.99 |
| 88 | 4.46 | Br 78% | 0.44 | 1.28 | 1.43 | 1.05 |
| 89 | 4.51 | Br 65% | 0.37 | 1.76 | 1.28 | 1.14 |
| 90 | 4.59 | Au 58% | 1.64 | 2.09 | 0.65 | 1.46 |
| 91 | 4.67 | Br 64% | 0.41 | 1.54 | 0.64 | 0.86 |
| 92 | 4.76 | Br 59% | 0.59 | 1.40 | 0.78 | 0.92 |
| 93 | 4.81 | Br 58% | 3.04 | 1.18 | 0.43 | 1.55 |
| 94 | 4.87 | Br 88% | 0.35 | 0.25 | 1.66 | 0.75 |
| 95 | 4.90 | Br 87% | 0.37 | 0.32 | 1.73 | 0.81 |
| 96 | 5.06 | Br 86% | 0.30 | 0.31 | 1.63 | 0.75 |
| 97 | 5.12 | Br 73% | 0.37 | 0.88 | 1.25 | 0.83 |
| 98 | 5.12 | Br 57% | 0.21 | 1.49 | 0.32 | 0.67 |
| 99 | 5.17 | Br 61% | 0.41 | 1.25 | 0.85 | 0.84 |
| 100 | 5.17 | Br 64% | 0.41 | 1.25 | 0.85 | 0.84 |
| 101 | 5.20 | Br 52% | 0.45 | 1.10 | 0.40 | 0.65 |
| 102 | 5.25 | Br 51% | 0.56 | 1.03 | 0.51 | 0.70 |
| 103 | 5.28 | Au 49% | 3.68 | 1.19 | 0.31 | 1.73 |
| 104 | 5.34 | Br 54% | 0.21 | 1.34 | 0.44 | 0.66 |
| 105 | 5.40 | Sm 50% | 0.35 | 1.24 | 0.51 | 0.70 |
| 106 | 5.41 | Sm 53% | 0.35 | 1.24 | 0.51 | 0.70 |
| 107 | 5.51 | Au 72% | 3.33 | 0.30 | 0.27 | 1.30 |
| 108 | 6.13 | Au 99% | 0.46 | 2.28 | 0.41 | 1.05 |

Over the whole mesh, with the branches numbered by frequency at each wave vector:

| Branch | Range (THz) | Mean γ | Its standard deviation | Heat capacity at 300 K (k) | Mostly |
| --- | --- | --- | --- | --- | --- |
| 1 | 0.13 to 0.60 | 1.04 | 2.19 | 1.000 | Au 42% |
| 2 | 0.17 to 0.70 | 0.33 | 2.02 | 0.999 | Au 47% |
| 3 | 0.28 to 0.80 | 0.63 | 1.56 | 0.999 | Au 46% |
| 4 | 0.51 to 0.85 | 1.19 | 1.15 | 0.999 | Au 43% |
| 5 | 0.60 to 0.93 | 0.83 | 0.92 | 0.999 | Au 45% |
| 6 | 0.67 to 1.00 | 0.90 | 0.74 | 0.998 | Au 42% |
| 7 | 0.77 to 1.07 | 0.76 | 0.81 | 0.998 | Au 40% |
| 8 | 0.88 to 1.15 | 1.26 | 0.73 | 0.998 | Br 36% |
| 9 | 0.92 to 1.21 | 1.21 | 0.62 | 0.997 | Br 35% |
| 10 | 1.08 to 1.33 | 0.91 | 0.50 | 0.997 | Br 35% |
| 11 | 1.15 to 1.38 | 0.98 | 0.45 | 0.997 | Br 35% |
| 12 | 1.27 to 1.45 | 0.94 | 0.39 | 0.996 | Br 39% |
| 13 | 1.33 to 1.49 | 0.88 | 0.32 | 0.996 | Sm 40% |
| 14 | 1.39 to 1.57 | 0.88 | 0.31 | 0.995 | Sm 39% |
| 15 | 1.45 to 1.61 | 0.95 | 0.26 | 0.995 | Sm 42% |
| 16 | 1.52 to 1.64 | 0.99 | 0.28 | 0.995 | Sm 43% |
| 17 | 1.56 to 1.71 | 0.87 | 0.26 | 0.994 | Sm 38% |
| 18 | 1.57 to 1.72 | 0.95 | 0.23 | 0.994 | Sm 36% |
| 19 | 1.63 to 1.79 | 1.12 | 0.27 | 0.994 | Au 41% |
| 20 | 1.70 to 1.84 | 1.14 | 0.26 | 0.993 | Au 41% |
| 21 | 1.76 to 1.92 | 1.10 | 0.26 | 0.993 | Au 45% |
| 22 | 1.83 to 1.99 | 1.35 | 0.36 | 0.992 | Br 43% |
| 23 | 1.90 to 2.04 | 1.16 | 0.21 | 0.992 | Br 53% |
| 24 | 1.95 to 2.07 | 1.35 | 0.31 | 0.991 | Br 50% |
| 25 | 2.01 to 2.12 | 1.38 | 0.30 | 0.991 | Br 56% |
| 26 | 2.03 to 2.14 | 1.22 | 0.22 | 0.991 | Br 60% |
| 27 | 2.08 to 2.18 | 1.19 | 0.19 | 0.990 | Br 56% |
| 28 | 2.12 to 2.22 | 1.22 | 0.21 | 0.990 | Br 57% |
| 29 | 2.17 to 2.26 | 1.27 | 0.19 | 0.990 | Br 60% |
| 30 | 2.21 to 2.31 | 1.30 | 0.18 | 0.989 | Br 62% |
| 31 | 2.26 to 2.35 | 1.46 | 0.23 | 0.989 | Br 65% |
| 32 | 2.30 to 2.40 | 1.35 | 0.20 | 0.988 | Br 69% |
| 33 | 2.34 to 2.43 | 1.30 | 0.13 | 0.988 | Br 66% |
| 34 | 2.38 to 2.46 | 1.30 | 0.15 | 0.988 | Br 68% |
| 35 | 2.39 to 2.49 | 1.33 | 0.17 | 0.987 | Br 68% |
| 36 | 2.42 to 2.52 | 1.31 | 0.18 | 0.987 | Br 68% |
| 37 | 2.45 to 2.57 | 1.26 | 0.17 | 0.987 | Br 63% |
| 38 | 2.47 to 2.61 | 1.34 | 0.17 | 0.986 | Br 63% |
| 39 | 2.50 to 2.62 | 1.38 | 0.17 | 0.986 | Br 70% |
| 40 | 2.52 to 2.66 | 1.35 | 0.15 | 0.986 | Br 74% |
| 41 | 2.56 to 2.69 | 1.34 | 0.18 | 0.985 | Br 75% |
| 42 | 2.60 to 2.71 | 1.36 | 0.18 | 0.985 | Br 78% |
| 43 | 2.66 to 2.76 | 1.25 | 0.16 | 0.985 | Br 76% |
| 44 | 2.70 to 2.78 | 1.26 | 0.17 | 0.984 | Br 76% |
| 45 | 2.73 to 2.83 | 1.25 | 0.19 | 0.984 | Br 74% |
| 46 | 2.77 to 2.87 | 1.29 | 0.17 | 0.983 | Br 72% |
| 47 | 2.81 to 2.92 | 1.36 | 0.17 | 0.983 | Br 75% |
| 48 | 2.87 to 2.95 | 1.31 | 0.14 | 0.982 | Br 74% |
| 49 | 2.89 to 3.00 | 1.33 | 0.10 | 0.982 | Br 74% |
| 50 | 2.92 to 3.03 | 1.21 | 0.13 | 0.981 | Br 73% |
| 51 | 2.97 to 3.09 | 1.15 | 0.17 | 0.981 | Br 71% |
| 52 | 3.00 to 3.15 | 1.13 | 0.19 | 0.980 | Br 67% |
| 53 | 3.09 to 3.18 | 0.98 | 0.24 | 0.979 | Br 72% |
| 54 | 3.14 to 3.21 | 1.00 | 0.15 | 0.979 | Br 71% |
| 55 | 3.18 to 3.29 | 0.97 | 0.17 | 0.978 | Br 72% |
| 56 | 3.20 to 3.36 | 0.94 | 0.15 | 0.978 | Br 75% |
| 57 | 3.23 to 3.40 | 0.94 | 0.15 | 0.977 | Br 77% |
| 58 | 3.24 to 3.42 | 0.96 | 0.09 | 0.977 | Br 80% |
| 59 | 3.29 to 3.44 | 0.92 | 0.09 | 0.976 | Br 83% |
| 60 | 3.32 to 3.48 | 0.98 | 0.10 | 0.976 | Br 82% |
| 61 | 3.38 to 3.50 | 0.97 | 0.07 | 0.975 | Br 81% |
| 62 | 3.40 to 3.53 | 1.01 | 0.09 | 0.975 | Br 80% |
| 63 | 3.43 to 3.54 | 1.01 | 0.10 | 0.974 | Br 83% |
| 64 | 3.49 to 3.56 | 1.00 | 0.08 | 0.974 | Br 80% |
| 65 | 3.53 to 3.61 | 0.98 | 0.07 | 0.973 | Br 78% |
| 66 | 3.55 to 3.64 | 0.97 | 0.09 | 0.973 | Br 75% |
| 67 | 3.58 to 3.68 | 0.92 | 0.10 | 0.972 | Br 72% |
| 68 | 3.60 to 3.72 | 0.85 | 0.10 | 0.972 | Br 69% |
| 69 | 3.63 to 3.75 | 0.86 | 0.07 | 0.971 | Br 74% |
| 70 | 3.70 to 3.78 | 0.85 | 0.07 | 0.971 | Br 77% |
| 71 | 3.73 to 3.83 | 0.88 | 0.07 | 0.970 | Br 81% |
| 72 | 3.77 to 3.84 | 0.90 | 0.08 | 0.970 | Br 81% |
| 73 | 3.79 to 3.86 | 0.88 | 0.09 | 0.969 | Br 81% |
| 74 | 3.80 to 3.88 | 0.89 | 0.09 | 0.969 | Br 81% |
| 75 | 3.84 to 3.91 | 0.87 | 0.09 | 0.969 | Br 84% |
| 76 | 3.85 to 3.94 | 0.86 | 0.09 | 0.968 | Br 85% |
| 77 | 3.87 to 3.96 | 0.86 | 0.09 | 0.968 | Br 83% |
| 78 | 3.89 to 3.99 | 0.93 | 0.09 | 0.968 | Br 78% |
| 79 | 3.94 to 4.04 | 0.97 | 0.09 | 0.967 | Br 72% |
| 80 | 3.97 to 4.08 | 0.98 | 0.09 | 0.966 | Br 71% |
| 81 | 4.03 to 4.16 | 1.04 | 0.09 | 0.965 | Br 67% |
| 82 | 4.10 to 4.20 | 1.06 | 0.06 | 0.964 | Br 65% |
| 83 | 4.14 to 4.29 | 1.05 | 0.08 | 0.963 | Br 57% |
| 84 | 4.23 to 4.45 | 0.94 | 0.08 | 0.961 | Br 61% |
| 85 | 4.28 to 4.48 | 0.93 | 0.05 | 0.960 | Br 62% |
| 86 | 4.31 to 4.59 | 0.97 | 0.10 | 0.959 | Br 59% |
| 87 | 4.40 to 4.64 | 0.99 | 0.09 | 0.958 | Br 69% |
| 88 | 4.45 to 4.68 | 0.99 | 0.11 | 0.957 | Br 69% |
| 89 | 4.47 to 4.74 | 1.06 | 0.17 | 0.956 | Br 62% |
| 90 | 4.52 to 4.79 | 1.07 | 0.24 | 0.955 | Br 56% |
| 91 | 4.61 to 4.82 | 1.07 | 0.23 | 0.954 | Br 60% |
| 92 | 4.70 to 4.86 | 1.03 | 0.18 | 0.953 | Br 59% |
| 93 | 4.74 to 4.88 | 1.04 | 0.31 | 0.952 | Br 65% |
| 94 | 4.84 to 4.92 | 0.81 | 0.12 | 0.951 | Br 74% |
| 95 | 4.87 to 5.02 | 0.88 | 0.20 | 0.950 | Br 67% |
| 96 | 4.91 to 5.05 | 0.78 | 0.13 | 0.949 | Br 73% |
| 97 | 4.97 to 5.11 | 0.82 | 0.09 | 0.948 | Br 72% |
| 98 | 4.98 to 5.15 | 0.84 | 0.14 | 0.947 | Br 64% |
| 99 | 5.03 to 5.19 | 0.80 | 0.13 | 0.946 | Br 67% |
| 100 | 5.07 to 5.21 | 0.79 | 0.12 | 0.946 | Br 65% |
| 101 | 5.10 to 5.23 | 0.84 | 0.19 | 0.945 | Br 64% |
| 102 | 5.14 to 5.28 | 1.05 | 0.35 | 0.944 | Br 55% |
| 103 | 5.20 to 5.35 | 1.07 | 0.36 | 0.943 | Br 51% |
| 104 | 5.25 to 5.45 | 0.81 | 0.18 | 0.941 | Br 51% |
| 105 | 5.29 to 5.48 | 0.79 | 0.17 | 0.940 | Br 49% |
| 106 | 5.37 to 5.56 | 0.85 | 0.21 | 0.938 | Br 45% |
| 107 | 5.50 to 5.75 | 1.04 | 0.28 | 0.936 | Au 44% |
| 108 | 6.06 to 6.15 | 1.08 | 0.02 | 0.924 | Au 97% |

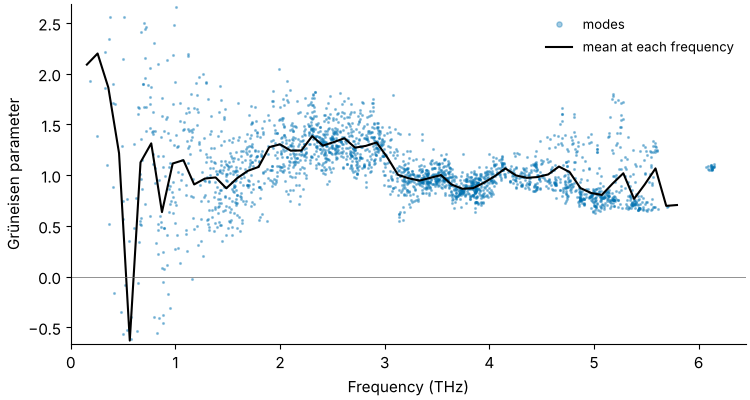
The volume Grüneisen parameters of 2,500 modes of S2 picked at random from the mesh, of which 34 lie outside the plot. A positive one softens as the crystal swells. Modes with a negative one hold 1.6% of the heat capacity at 300 K.

#### Expansion to first order

Warming at a fixed cell builds up a thermal pressure, positive in compression, whose slope with temperature is Σ c·γᵢ/V over the modes, where c is a mode's heat capacity. Letting the cell yield turns that into α = S·Σ c·γ/V. At 300 K, Cv = 2.9263 k per atom and V = 29.272 Å³ per atom, so Cv/V = 1.3802 MPa/K.

| Direction | γ, weighted by heat capacity | Thermal pressure's slope (MPa/K) | α (10⁻⁶/K) |
| --- | --- | --- | --- |
| xx | 0.705 | 0.973 | 9.31 |
| yy | 0.832 | 1.148 | 1.79 |
| zz | 1.593 | 2.199 | 36.45 |
| yz | 0.005 | 0.007 | 1.19 |
| xz | −0.267 | −0.368 | −10.28 |
| xy | −0.209 | −0.289 | −11.28 |

The first three add up to a volume coefficient of 47.6×10⁻⁶/K, and the shears are engineering strains. The tensor's principal values are −1.3, 11.4, 37.5×10⁻⁶/K. Zero-point motion alone swells the static cell by 0.35% in volume. The heat capacity at constant pressure adds T·V·α·C·α, which is 0.0625 k per atom at 300 K.

| T (K) | γ = αBV/Cv | α along a (10⁻⁶/K) | along b | along c | α volume | Volume over the static one (%) | Cp (J/(K mol of atoms)) |
| --- | --- | --- | --- | --- | --- | --- | --- |
| 30 | 0.841 | 2.80 | −3.69 | 15.68 | 14.00 | 0.369 | 6.651 |
| 40 | 0.829 | 3.73 | −2.70 | 20.66 | 20.61 | 0.386 | 9.951 |
| 50 | 0.817 | 4.63 | −1.48 | 24.35 | 26.15 | 0.410 | 12.822 |
| 75 | 0.799 | 6.35 | 1.02 | 29.70 | 35.33 | 0.488 | 17.739 |
| 100 | 0.791 | 7.38 | 2.52 | 32.24 | 40.17 | 0.583 | 20.416 |
| 125 | 0.787 | 7.99 | 3.40 | 33.58 | 42.88 | 0.687 | 21.944 |
| 150 | 0.785 | 8.37 | 3.93 | 34.37 | 44.50 | 0.796 | 22.883 |
| 200 | 0.782 | 8.79 | 4.51 | 35.19 | 46.24 | 1.024 | 23.934 |
| 250 | 0.781 | 9.00 | 4.80 | 35.58 | 47.08 | 1.257 | 24.496 |
| 300 | 0.781 | 9.12 | 4.96 | 35.80 | 47.56 | 1.494 | 24.851 |
| 350 | 0.780 | 9.19 | 5.06 | 35.93 | 47.85 | 1.733 | 25.103 |
| 400 | 0.780 | 9.23 | 5.12 | 36.02 | 48.04 | 1.972 | 25.300 |
| 450 | 0.780 | 9.27 | 5.17 | 36.08 | 48.17 | 2.213 | 25.464 |
| 500 | 0.780 | 9.29 | 5.20 | 36.12 | 48.26 | 2.454 | 25.607 |
| 600 | 0.780 | 9.32 | 5.24 | 36.17 | 48.39 | 2.937 | 25.857 |
| 700 | 0.780 | 9.34 | 5.27 | 36.21 | 48.46 | 3.422 | 26.080 |
| 800 | 0.780 | 9.35 | 5.29 | 36.23 | 48.51 | 3.906 | 26.288 |

Under 30 K the mesh is too coarse for the few modes that count. By 900 K the strain from warming has passed 1.7% in the mean or 3% in one direction, and a theory of first order gives no value.

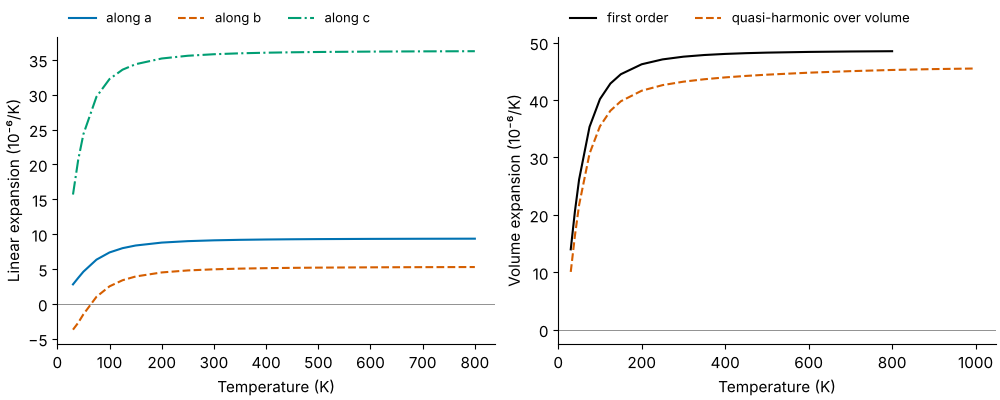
The coefficients of thermal expansion of S2, along the conventional cell's axes to first order (left) and of its volume (right). The first-order curves end before the strain from warming passes 1.7% in the mean or 3% in one direction. The quasi-harmonic curve ends where its least free energy leaves the volumes in the fit, or at 1,000 K.

#### The quasi-harmonic approximation over volume

At each of these volumes the cell's shape and the atoms were relaxed in the static potential, and the phonons were calculated again. Energies are in meV per atom, the static one being measured from the static minimum.

| Change (%) | Volume (Å³/atom) | Static energy | Static pressure (GPa) | Lowest mode (THz) | Mean (THz) | Phonons' free energy at 0 K | 300 K | 600 K | 900 K | In the fit |
| --- | --- | --- | --- | --- | --- | --- | --- | --- | --- | --- |
| −3.5 | 28.247 | 0.33 | 0.401 | 0.12 | 3.182 | 19.74 | −60.70 | −230.39 | −440.33 | no |
| −2.0 | 28.686 | −0.22 | 0.008 | 0.12 | 3.140 | 19.48 | −61.98 | −232.90 | −444.09 | no |
| −1.0 | 28.979 | 0.22 | 0.238 | 0.13 | 3.177 | 19.71 | −61.26 | −231.51 | −442.01 | yes |
| 0.0 | 29.272 | 0.00 | 0.000 | 0.13 | 3.156 | 19.58 | −61.63 | −232.24 | −443.10 | yes |
| 1.0 | 29.564 | 0.20 | −0.208 | 0.11 | 3.131 | 19.42 | −62.38 | −233.71 | −445.30 | yes |
| 2.0 | 29.857 | 0.75 | −0.391 | 0.10 | 3.113 | 19.31 | −62.81 | −234.55 | −446.57 | yes |
| 3.5 | 30.296 | 2.15 | −0.629 | 0.09 | 3.087 | 19.15 | −63.47 | −235.85 | −448.50 | yes |
| 5.0 | 30.735 | 4.16 | −0.830 | 0.09 | 3.064 | 19.01 | −64.08 | −237.04 | −450.28 | yes |
| 7.0 | 31.321 | 7.63 | −1.062 | 0.09 | 3.036 | 18.83 | −64.85 | −238.56 | −452.55 | yes |
| 9.5 | 32.052 | 13.07 | −1.302 | 0.09 | 3.001 | 18.62 | −65.92 | −240.68 | −455.72 | yes |

Modes that are imaginary or under 0.1 THz are left out of the sums, and take their entropy with them. So the fit uses the longest run of volumes round the static one in which a real lowest mode keeps a third of its frequency, the share that is left out changes by under 0.05%, the cell relaxed, and the results lie on smooth curves.

The static energy is fitted by a third-order Birch–Murnaghan curve, which gives the calculated pressures within 0.03 GPa, and the phonons' free energy by a parabola, which misses it at 300 K by at most 0.134 meV per atom. Their sum F is least at the equilibrium volume. There B = V·∂²F/∂V², α = (∂s/∂V)/B with s the entropy, and Cp = Cv + T·V·B·α².

| T (K) | Volume (Å³/atom) | B (GPa) | α volume (10⁻⁶/K) | The same to first order | Cp (J/(K mol of atoms)) |
| --- | --- | --- | --- | --- | --- |
| 0 | 29.3653 | 20.7 | 0.0 | 0.0 | 0.000 |
| 50 | 29.3776 | 20.6 | 21.7 | 26.2 | 12.836 |
| 75 | 29.3976 | 20.5 | 30.7 | 35.3 | 17.718 |
| 100 | 29.4214 | 20.4 | 35.4 | 40.2 | 20.358 |
| 125 | 29.4491 | 20.3 | 38.1 | 42.9 | 21.850 |
| 150 | 29.4775 | 20.2 | 39.8 | 44.5 | 22.755 |
| 200 | 29.5382 | 20.0 | 41.6 | 46.2 | 23.742 |
| 250 | 29.6004 | 19.8 | 42.6 | 47.1 | 24.242 |
| 300 | 29.6634 | 19.6 | 43.2 | 47.6 | 24.537 |
| 350 | 29.7280 | 19.4 | 43.6 | 47.8 | 24.730 |
| 400 | 29.7933 | 19.2 | 43.9 | 48.0 | 24.868 |
| 450 | 29.8594 | 19.0 | 44.2 | 48.2 | 24.974 |
| 500 | 29.9254 | 18.8 | 44.4 | 48.3 | 25.059 |
| 600 | 30.0591 | 18.4 | 44.8 | 48.4 | 25.193 |
| 700 | 30.1944 | 18.0 | 45.0 | 48.5 | 25.298 |
| 800 | 30.3312 | 17.7 | 45.2 | 48.5 | 25.387 |
| 900 | 30.4687 | 17.3 | 45.4 | none | 25.466 |
| 1000 | 30.6078 | 17.0 | 45.5 | none | 25.538 |

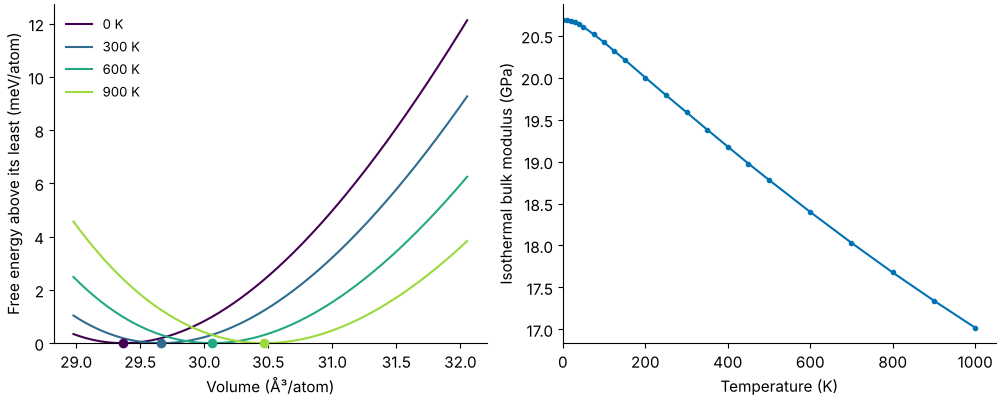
The fitted quasi-harmonic free energy of S2 against volume, each curve measured from its own lowest value, with a dot on each minimum that lies inside the range (left). The bulk modulus is the curvature at the minimum (right).

#### Error bars

The first-order calculation was repeated with a supercell of 720 atoms, a mesh of 8×8×4 and strains of ±1.0%. Its lowest mode is 0.14 THz. At 300 K the two runs give the following.

| Run | α along a (10⁻⁶/K) | along b | along c | α volume | γ = αBV/Cv | Static B (GPa) | Cp (J/(K mol of atoms)) | Entropy (J/(K mol of atoms)) |
| --- | --- | --- | --- | --- | --- | --- | --- | --- |
| Main | 9.12 | 4.96 | 35.80 | 47.56 | 0.78 | 22.66 | 24.85 | 45.39 |
| Repeated | 11.89 | 3.83 | 32.94 | 44.97 | 0.73 | 22.45 | 24.76 | 45.39 |

The fit over volume was repeated without an outer volume.

| Fit | B (GPa) | α volume (10⁻⁶/K) |
| --- | --- | --- |
| All volumes | 19.59 | 43.20 |
| Without the smallest | 19.16 | 44.54 |
| Without the largest | 20.59 | 42.26 |

| Value | Source | Arithmetic | Change |
| --- | --- | --- | --- |
| Volume expansion, first order (10⁻⁶/K) | supercell, mesh and strain | 44.97 − 47.56 | −2.59 |
| Volume expansion, first order (10⁻⁶/K) | the two theories | 43.20 − 47.56 | −4.36 |
| Volume expansion, quasi-harmonic over volume (10⁻⁶/K) | the two theories | 47.56 − 43.20 | 4.36 |
| Volume expansion, quasi-harmonic over volume (10⁻⁶/K) | the fit's range | 44.54 − 43.20 | 1.34 |
| Grüneisen parameter, αBV/Cv | supercell, mesh and strain | 0.73 − 0.78 | −0.05 |
| Grüneisen parameter, αBV/Cv | the two theories | −4.36 × 0.0164, which is BV/Cv in 10⁶ K | −0.07 |
| Cp (J/(K mol of atoms)) | supercell, mesh and strain | 24.76 − 24.85 | −0.09 |
| Cp (J/(K mol of atoms)) | the expansion's bar | 2 × 5.07/50.20 × 0.52, which is Cp − Cv; 50.20 is the sum of the principal expansions without their signs | 0.11 |
| Vibrational entropy (J/(K mol of atoms)) | supercell, mesh and strain | 45.39 − 45.39 | 0.00 |
| Static bulk modulus (GPa) | supercell, mesh and strain | 22.45 − 22.66 | −0.21 |
| Bulk modulus, quasi-harmonic over volume (GPa) | the fit's range | 20.59 − 19.59 | 1.00 |

A value's bar is the root of the sum of the squares of its changes, and at least one in the last place that is printed.

### The polymorph's values

| At 300 K | Value | Error bar | The bar covers |
| --- | --- | --- | --- |
| Volume expansion, first order (10⁻⁶/K) | 47.6 | ±5.1 | supercell, mesh and strain; the two theories |
| Volume expansion, quasi-harmonic over volume (10⁻⁶/K) | 43.2 | ±4.6 | the two theories; the fit's range |
| Grüneisen parameter, αBV/Cv | 0.78 | ±0.09 | supercell, mesh and strain; the two theories |
| Cp (J/(K mol of atoms)) | 24.85 | ±0.14 | supercell, mesh and strain; the expansion's bar |
| Vibrational entropy (J/(K mol of atoms)) | 45.39 | ±0.01 | supercell, mesh and strain |
| Static bulk modulus (GPa) | 22.7 | ±0.2 | supercell, mesh and strain |
| Bulk modulus, quasi-harmonic over volume (GPa) | 19.6 | ±1.0 | the fit's range |
| Cp (J/(g K)) | 0.216 | ±0.001 | supercell, mesh and strain; the expansion's bar |
| Debye temperature of the hot limit, from the mean square frequency (K) | 213 | not calculated | nothing |

The linear expansion of S2 at 300 K, to first order and in 10⁻⁶/K, is:

| Run | Along a | Along b | Along c | Least principal value | Middle | Greatest |
| --- | --- | --- | --- | --- | --- | --- |
| Main | 9.1 | 5.0 | 35.8 | −1.3 | 11.4 | 37.5 |
| Repeated with other settings | 11.9 | 3.8 | 32.9 | −0.7 | 12.0 | 33.6 |

As a test, six supercells were drawn from the harmonic phonons' own distribution of displacements, with zero-point motion. This is the rms force that the harmonic constants miss in them, as a share of the whole, at the first of 100, 300 and 600 K where it passes 40%. The test's supercell is smaller than the phonons', and has harmonic constants of its own. A large share need not shift an element's mean frequency much.

| T (K) | All atoms of S2 | Br | Sm | Au |
| --- | --- | --- | --- | --- |
| 600 | 41% | 38% | 39% | 47% |

No bar covers anharmonicity beyond the quasi-harmonic level or the functional's error. The potential has no spins, so magnetic order, its heat capacity and its coupling to the lattice are left out. In S2 41% of the rms force at 600 K isn't harmonic, so its values at that temperature and above are rough. No separate long-range electric term is added to the phonons, so the splitting of longitudinal from transverse optical modes is missing at Γ and rough near it. Values above room temperature assume that the phase survives. The electrons' heat capacity is left out.

## Thermal conductivity of the lattice of polymorph S2

The phonons here are calculated in the learned interatomic potential that was used for the structure search.

Phonons carry heat in two ways. Each mode travels as a particle until it is scattered, which gives κ = Σ c·v·v·τ/V from its heat capacity c, group velocity v and lifetime τ. Where branches lie closer together than their widths, heat also passes between them like a wave. That second part, the coherence, comes from the terms of the Green–Kubo formula that join two different branches at one wave vector, each weighted by a Lorentzian of their difference in frequency with the sum of their widths. It is negligible in simple crystals, but its share grows with temperature, and it can dominate in large or soft cells. Both need the modes' widths, and so the cubic part of the energy.

### Polymorph S2

The structure (36 atoms in the primitive cell) is at rest in the potential, and its harmonic constants come from a supercell of 1440 atoms.

#### How anharmonic it is

Six supercells were drawn at each temperature from the harmonic phonons' own distribution of displacements, with zero-point motion and without modes under 0.3 THz. The measure is the rms of the force that the harmonic constants miss, over the rms of the whole force. The test's supercell is smaller than the phonons', and has harmonic constants of its own. Perturbation theory is taken here to be rough where that passes 0.4.

| T (K) | All atoms | Br | Sm | Au |
| --- | --- | --- | --- | --- |
| 100 | 0.182 | 0.170 | 0.176 | 0.212 |
| 300 | 0.287 | 0.259 | 0.281 | 0.348 |
| 600 | 0.408 | 0.376 | 0.395 | 0.473 |

#### Third-order force constants

Each atom of the primitive cell was moved by ±0.03 Å along each axis, together with each atom within 6.92 Å of it, in a supercell of 144 atoms. That took 62,784 supercells. From the force F on a third atom, Φ = −[F(+,+) − F(+,−) − F(−,+) + F(−,−)]/(4h²), where h is the step. The constants were kept for the 43,020 ordered sets of three atoms, the first in the primitive cell, that all lie within that range of one another. They should not depend on the order of the three, and averaging over the orders changed them by 2.09%. They should also sum to zero over any one atom, since moving the whole crystal costs nothing. The cut-off breaks that rule slightly, and restoring it changed them by 1.14%.

#### Widths

A mode decays into two others, or merges with one, at a rate given by the golden rule, and its width is that rate over 2π. The sum runs over a mesh of 147 wave vectors, of which 74 are distinct, with tetrahedra for the conservation of energy. Natural isotopes add a width that doesn't depend on temperature. Widths here are full widths in THz, and a lifetime is τ = 1/(2π × width). These are the optical modes at Γ. The rule fails for a mode that is wider than its frequency, and overstates the isotopes' width in a flat branch. No separate long-range electric term is added to the phonons, so the splitting of longitudinal from transverse optical modes is missing at Γ and rough near it.

| Mode | THz | Width at 100 K | 300 K | 600 K | From isotopes | Lifetime at 300 K (ps) |
| --- | --- | --- | --- | --- | --- | --- |
| 4 | 0.54 | 0.0186 | 0.0579 | 0.1163 | 0.0000 | 2.75 |
| 5 | 0.62 | 0.0067 | 0.0220 | 0.0443 | 0.0000 | 7.24 |
| 6 | 0.71 | 0.0155 | 0.0495 | 0.0997 | 0.0000 | 3.21 |
| 7 | 0.81 | 0.0044 | 0.0147 | 0.0298 | 0.0000 | 10.8 |
| 8 | 0.86 | 0.0078 | 0.0258 | 0.0522 | 0.0000 | 6.15 |
| 9 | 0.91 | 0.0096 | 0.0307 | 0.0619 | 0.0000 | 5.18 |
| 10 | 1.14 | 0.0142 | 0.0471 | 0.0952 | 0.0001 | 3.37 |
| 11 | 1.26 | 0.0197 | 0.0635 | 0.1280 | 0.0000 | 2.50 |
| 12 | 1.32 | 0.0172 | 0.0567 | 0.1145 | 0.0002 | 2.80 |
| 13 | 1.48 | 0.0098 | 0.0338 | 0.0686 | 0.0006 | 4.63 |
| 14 | 1.49 | 0.0085 | 0.0289 | 0.0586 | 0.0007 | 5.37 |
| 15 | 1.54 | 0.0120 | 0.0396 | 0.0799 | 0.0005 | 3.98 |
| 16 | 1.57 | 0.0196 | 0.0650 | 0.1313 | 0.0003 | 2.44 |
| 17 | 1.57 | 0.0185 | 0.0606 | 0.1222 | 0.0006 | 2.60 |
| 18 | 1.67 | 0.0162 | 0.0557 | 0.1129 | 0.0003 | 2.84 |
| 19 | 1.67 | 0.0278 | 0.0916 | 0.1848 | 0.0001 | 1.74 |
| 20 | 1.81 | 0.0214 | 0.0699 | 0.1411 | 0.0003 | 2.26 |
| 21 | 1.82 | 0.0214 | 0.0685 | 0.1380 | 0.0001 | 2.32 |
| 22 | 1.93 | 0.0221 | 0.0723 | 0.1459 | 0.0014 | 2.16 |
| 23 | 1.97 | 0.0230 | 0.0753 | 0.1518 | 0.0009 | 2.09 |
| 24 | 2.00 | 0.0554 | 0.1815 | 0.3662 | 0.0005 | 0.874 |
| 25 | 2.04 | 0.0287 | 0.0942 | 0.1901 | 0.0003 | 1.68 |
| 26 | 2.06 | 0.0408 | 0.1329 | 0.2680 | 0.0006 | 1.19 |
| 27 | 2.07 | 0.0213 | 0.0708 | 0.1430 | 0.0003 | 2.24 |
| 28 | 2.15 | 0.0252 | 0.0820 | 0.1653 | 0.0001 | 1.94 |
| 29 | 2.22 | 0.0277 | 0.0923 | 0.1867 | 0.0008 | 1.71 |
| 30 | 2.25 | 0.0265 | 0.0901 | 0.1826 | 0.0009 | 1.75 |
| 31 | 2.29 | 0.0288 | 0.0941 | 0.1899 | 0.0004 | 1.68 |
| 32 | 2.39 | 0.0289 | 0.0946 | 0.1908 | 0.0008 | 1.67 |
| 33 | 2.41 | 0.0287 | 0.0969 | 0.1963 | 0.0013 | 1.62 |
| 34 | 2.43 | 0.0329 | 0.1074 | 0.2168 | 0.0012 | 1.47 |
| 35 | 2.43 | 0.0366 | 0.1183 | 0.2384 | 0.0006 | 1.34 |
| 36 | 2.47 | 0.0251 | 0.0826 | 0.1668 | 0.0014 | 1.90 |
| 37 | 2.50 | 0.0247 | 0.0787 | 0.1584 | 0.0008 | 2.00 |
| 38 | 2.54 | 0.0314 | 0.1008 | 0.2030 | 0.0007 | 1.57 |
| 39 | 2.64 | 0.0335 | 0.1077 | 0.2170 | 0.0010 | 1.46 |
| 40 | 2.64 | 0.0298 | 0.0960 | 0.1935 | 0.0006 | 1.65 |
| 41 | 2.68 | 0.0249 | 0.0811 | 0.1635 | 0.0014 | 1.93 |
| 42 | 2.68 | 0.0283 | 0.0899 | 0.1809 | 0.0017 | 1.74 |
| 43 | 2.72 | 0.0365 | 0.1162 | 0.2339 | 0.0010 | 1.36 |
| 44 | 2.76 | 0.0237 | 0.0761 | 0.1532 | 0.0006 | 2.08 |
| 45 | 2.77 | 0.0370 | 0.1183 | 0.2381 | 0.0010 | 1.33 |
| 46 | 2.84 | 0.0249 | 0.0790 | 0.1588 | 0.0015 | 1.98 |
| 47 | 2.88 | 0.0434 | 0.1330 | 0.2668 | 0.0009 | 1.19 |
| 48 | 2.93 | 0.0385 | 0.1188 | 0.2384 | 0.0040 | 1.30 |
| 49 | 2.99 | 0.0396 | 0.1229 | 0.2467 | 0.0013 | 1.28 |
| 50 | 3.03 | 0.0300 | 0.0970 | 0.1956 | 0.0009 | 1.62 |
| 51 | 3.05 | 0.0473 | 0.1435 | 0.2873 | 0.0008 | 1.10 |
| 52 | 3.08 | 0.0259 | 0.0803 | 0.1612 | 0.0006 | 1.97 |
| 53 | 3.14 | 0.0247 | 0.0772 | 0.1551 | 0.0019 | 2.01 |
| 54 | 3.21 | 0.0313 | 0.0970 | 0.1947 | 0.0012 | 1.62 |
| 55 | 3.22 | 0.0302 | 0.0962 | 0.1935 | 0.0016 | 1.63 |
| 56 | 3.23 | 0.0380 | 0.1161 | 0.2328 | 0.0010 | 1.36 |
| 57 | 3.26 | 0.0408 | 0.1275 | 0.2561 | 0.0005 | 1.24 |
| 58 | 3.29 | 0.0345 | 0.1056 | 0.2117 | 0.0019 | 1.48 |
| 59 | 3.32 | 0.0325 | 0.0987 | 0.1978 | 0.0006 | 1.60 |
| 60 | 3.38 | 0.0389 | 0.1180 | 0.2363 | 0.0013 | 1.33 |
| 61 | 3.40 | 0.0395 | 0.1202 | 0.2409 | 0.0025 | 1.30 |
| 62 | 3.44 | 0.0265 | 0.0799 | 0.1599 | 0.0010 | 1.97 |
| 63 | 3.50 | 0.0288 | 0.0864 | 0.1728 | 0.0008 | 1.83 |
| 64 | 3.51 | 0.0412 | 0.1219 | 0.2435 | 0.0013 | 1.29 |
| 65 | 3.56 | 0.0407 | 0.1217 | 0.2434 | 0.0014 | 1.29 |
| 66 | 3.59 | 0.0341 | 0.1023 | 0.2047 | 0.0013 | 1.54 |
| 67 | 3.60 | 0.0388 | 0.1152 | 0.2303 | 0.0010 | 1.37 |
| 68 | 3.67 | 0.0354 | 0.1047 | 0.2093 | 0.0020 | 1.49 |
| 69 | 3.73 | 0.0350 | 0.1029 | 0.2054 | 0.0021 | 1.52 |
| 70 | 3.75 | 0.0263 | 0.0785 | 0.1569 | 0.0024 | 1.97 |
| 71 | 3.77 | 0.0411 | 0.1209 | 0.2415 | 0.0016 | 1.30 |
| 72 | 3.83 | 0.0359 | 0.1059 | 0.2115 | 0.0018 | 1.48 |
| 73 | 3.85 | 0.0417 | 0.1215 | 0.2424 | 0.0021 | 1.29 |
| 74 | 3.87 | 0.0370 | 0.1085 | 0.2165 | 0.0038 | 1.42 |
| 75 | 3.87 | 0.0459 | 0.1351 | 0.2697 | 0.0028 | 1.15 |
| 76 | 3.92 | 0.0352 | 0.1027 | 0.2049 | 0.0043 | 1.49 |
| 77 | 3.96 | 0.0381 | 0.1134 | 0.2266 | 0.0015 | 1.39 |
| 78 | 3.98 | 0.0433 | 0.1269 | 0.2531 | 0.0014 | 1.24 |
| 79 | 3.99 | 0.0338 | 0.0998 | 0.1994 | 0.0049 | 1.52 |
| 80 | 4.08 | 0.0385 | 0.1121 | 0.2236 | 0.0006 | 1.41 |
| 81 | 4.09 | 0.0597 | 0.1731 | 0.3452 | 0.0009 | 0.915 |
| 82 | 4.12 | 0.0334 | 0.0984 | 0.1965 | 0.0059 | 1.53 |
| 83 | 4.18 | 0.0542 | 0.1605 | 0.3206 | 0.0002 | 0.990 |
| 84 | 4.26 | 0.0305 | 0.0881 | 0.1756 | 0.0029 | 1.75 |
| 85 | 4.28 | 0.0355 | 0.1035 | 0.2066 | 0.0010 | 1.52 |
| 86 | 4.33 | 0.0767 | 0.2173 | 0.4322 | 0.0014 | 0.728 |
| 87 | 4.44 | 0.0398 | 0.1140 | 0.2271 | 0.0026 | 1.36 |
| 88 | 4.46 | 0.0457 | 0.1305 | 0.2597 | 0.0021 | 1.20 |
| 89 | 4.51 | 0.0626 | 0.1765 | 0.3508 | 0.0022 | 0.891 |
| 90 | 4.59 | 0.0567 | 0.1658 | 0.3309 | 0.0010 | 0.954 |
| 91 | 4.67 | 0.0490 | 0.1380 | 0.2742 | 0.0020 | 1.14 |
| 92 | 4.76 | 0.0656 | 0.1869 | 0.3720 | 0.0041 | 0.833 |
| 93 | 4.81 | 0.1185 | 0.3475 | 0.6936 | 0.0071 | 0.449 |
| 94 | 4.87 | 0.0679 | 0.1878 | 0.3725 | 0.0165 | 0.779 |
| 95 | 4.90 | 0.0638 | 0.1765 | 0.3501 | 0.0055 | 0.875 |
| 96 | 5.06 | 0.0853 | 0.2338 | 0.4634 | 0.0052 | 0.666 |
| 97 | 5.12 | 0.0779 | 0.2132 | 0.4225 | 0.0082 | 0.719 |
| 98 | 5.12 | 0.0497 | 0.1363 | 0.2701 | 0.0045 | 1.13 |
| 99 | 5.17 | 0.0441 | 0.1213 | 0.2405 | 0.0067 | 1.24 |
| 100 | 5.17 | 0.0645 | 0.1770 | 0.3508 | 0.0060 | 0.870 |
| 101 | 5.20 | 0.0482 | 0.1326 | 0.2629 | 0.0072 | 1.14 |
| 102 | 5.25 | 0.0501 | 0.1375 | 0.2724 | 0.0048 | 1.12 |
| 103 | 5.28 | 0.1922 | 0.5462 | 1.0863 | 0.0044 | 0.289 |
| 104 | 5.34 | 0.0477 | 0.1296 | 0.2566 | 0.0055 | 1.18 |
| 105 | 5.40 | 0.0655 | 0.1779 | 0.3521 | 0.0114 | 0.841 |
| 106 | 5.41 | 0.0711 | 0.1929 | 0.3819 | 0.0077 | 0.793 |
| 107 | 5.51 | 0.0858 | 0.2420 | 0.4809 | 0.0016 | 0.654 |
| 108 | 6.13 | 0.0414 | 0.1113 | 0.2200 | 0.0000 | 1.43 |

Over the whole mesh at 300 K, with the branches numbered by frequency and the means weighted by heat capacity:

| Branch | Mean THz | Heat capacity (kJ/(m³ K)) | Mean speed (km/s) | Mean width (THz) | Particle conductivity (mW/(m K)) |
| --- | --- | --- | --- | --- | --- |
| 1 | 0.44 | 13.0 | 0.655 | 0.0250 | 41.7 |
| 2 | 0.54 | 13.0 | 0.733 | 0.0300 | 39.5 |
| 3 | 0.64 | 13.0 | 0.656 | 0.0291 | 20.6 |
| 4 | 0.72 | 13.1 | 0.698 | 0.0293 | 24.1 |
| 5 | 0.81 | 13.1 | 0.686 | 0.0291 | 18.2 |
| 6 | 0.88 | 13.1 | 0.568 | 0.0331 | 15.2 |
| 7 | 0.96 | 13.1 | 0.501 | 0.0401 | 5.8 |
| 8 | 1.04 | 13.1 | 0.483 | 0.0505 | 4.4 |
| 9 | 1.12 | 13.1 | 0.716 | 0.0600 | 8.9 |
| 10 | 1.20 | 13.1 | 0.647 | 0.0602 | 9.2 |
| 11 | 1.28 | 13.1 | 0.625 | 0.0672 | 6.8 |
| 12 | 1.35 | 13.1 | 0.519 | 0.0561 | 4.8 |
| 13 | 1.41 | 13.0 | 0.465 | 0.0553 | 3.4 |
| 14 | 1.47 | 13.0 | 0.460 | 0.0554 | 3.3 |
| 15 | 1.53 | 13.0 | 0.475 | 0.0530 | 3.9 |
| 16 | 1.58 | 13.0 | 0.398 | 0.0548 | 2.5 |
| 17 | 1.63 | 13.0 | 0.399 | 0.0581 | 2.4 |
| 18 | 1.67 | 13.0 | 0.432 | 0.0641 | 2.5 |
| 19 | 1.72 | 13.0 | 0.383 | 0.0720 | 2.1 |
| 20 | 1.76 | 13.0 | 0.327 | 0.0735 | 1.5 |
| 21 | 1.83 | 13.0 | 0.384 | 0.0732 | 2.0 |
| 22 | 1.91 | 13.0 | 0.443 | 0.0782 | 2.4 |
| 23 | 1.96 | 13.0 | 0.306 | 0.0845 | 1.2 |
| 24 | 2.02 | 13.0 | 0.327 | 0.1091 | 1.0 |
| 25 | 2.05 | 13.0 | 0.305 | 0.1158 | 0.9 |
| 26 | 2.09 | 13.0 | 0.313 | 0.1110 | 0.8 |
| 27 | 2.13 | 13.0 | 0.275 | 0.0952 | 0.8 |
| 28 | 2.18 | 13.0 | 0.302 | 0.0912 | 0.8 |
| 29 | 2.22 | 13.0 | 0.299 | 0.0926 | 0.9 |
| 30 | 2.27 | 13.0 | 0.260 | 0.0904 | 0.7 |
| 31 | 2.30 | 13.0 | 0.236 | 0.0955 | 0.6 |
| 32 | 2.35 | 12.9 | 0.316 | 0.0950 | 0.9 |
| 33 | 2.38 | 12.9 | 0.266 | 0.0924 | 0.7 |
| 34 | 2.41 | 12.9 | 0.279 | 0.0878 | 0.8 |
| 35 | 2.44 | 12.9 | 0.261 | 0.0898 | 0.6 |
| 36 | 2.47 | 12.9 | 0.258 | 0.0870 | 0.7 |
| 37 | 2.50 | 12.9 | 0.280 | 0.0943 | 0.8 |
| 38 | 2.53 | 12.9 | 0.264 | 0.0948 | 0.7 |
| 39 | 2.56 | 12.9 | 0.255 | 0.0962 | 0.7 |
| 40 | 2.60 | 12.9 | 0.294 | 0.0943 | 1.0 |
| 41 | 2.63 | 12.9 | 0.281 | 0.0986 | 0.7 |
| 42 | 2.66 | 12.9 | 0.226 | 0.0934 | 0.4 |
| 43 | 2.71 | 12.9 | 0.265 | 0.0983 | 0.6 |
| 44 | 2.74 | 12.9 | 0.243 | 0.1000 | 0.5 |
| 45 | 2.78 | 12.9 | 0.278 | 0.1003 | 0.7 |
| 46 | 2.82 | 12.9 | 0.267 | 0.1059 | 0.7 |
| 47 | 2.86 | 12.9 | 0.232 | 0.1098 | 0.5 |
| 48 | 2.90 | 12.9 | 0.225 | 0.1176 | 0.4 |
| 49 | 2.94 | 12.9 | 0.211 | 0.1200 | 0.3 |
| 50 | 2.98 | 12.9 | 0.243 | 0.1159 | 0.5 |
| 51 | 3.02 | 12.9 | 0.288 | 0.1179 | 0.7 |
| 52 | 3.08 | 12.8 | 0.367 | 0.1184 | 0.9 |
| 53 | 3.14 | 12.8 | 0.234 | 0.1123 | 0.4 |
| 54 | 3.18 | 12.8 | 0.219 | 0.1085 | 0.4 |
| 55 | 3.22 | 12.8 | 0.270 | 0.1075 | 0.6 |
| 56 | 3.26 | 12.8 | 0.274 | 0.1060 | 0.7 |
| 57 | 3.30 | 12.8 | 0.322 | 0.1047 | 0.9 |
| 58 | 3.34 | 12.8 | 0.336 | 0.1047 | 0.9 |
| 59 | 3.37 | 12.8 | 0.279 | 0.1055 | 0.6 |
| 60 | 3.40 | 12.8 | 0.249 | 0.1130 | 0.5 |
| 61 | 3.43 | 12.8 | 0.217 | 0.1167 | 0.4 |
| 62 | 3.46 | 12.8 | 0.243 | 0.1112 | 0.5 |
| 63 | 3.49 | 12.8 | 0.237 | 0.1108 | 0.4 |
| 64 | 3.53 | 12.8 | 0.226 | 0.1169 | 0.4 |
| 65 | 3.57 | 12.8 | 0.223 | 0.1195 | 0.4 |
| 66 | 3.60 | 12.7 | 0.233 | 0.1150 | 0.5 |
| 67 | 3.63 | 12.7 | 0.261 | 0.1139 | 0.5 |
| 68 | 3.67 | 12.7 | 0.254 | 0.1122 | 0.5 |
| 69 | 3.71 | 12.7 | 0.206 | 0.1125 | 0.3 |
| 70 | 3.74 | 12.7 | 0.193 | 0.1120 | 0.3 |
| 71 | 3.77 | 12.7 | 0.213 | 0.1123 | 0.4 |
| 72 | 3.80 | 12.7 | 0.151 | 0.1152 | 0.2 |
| 73 | 3.82 | 12.7 | 0.127 | 0.1167 | 0.1 |
| 74 | 3.85 | 12.7 | 0.133 | 0.1177 | 0.1 |
| 75 | 3.87 | 12.7 | 0.120 | 0.1082 | 0.1 |
| 76 | 3.89 | 12.7 | 0.130 | 0.1072 | 0.2 |
| 77 | 3.91 | 12.7 | 0.184 | 0.1170 | 0.3 |
| 78 | 3.94 | 12.7 | 0.238 | 0.1267 | 0.5 |
| 79 | 3.99 | 12.7 | 0.225 | 0.1271 | 0.4 |
| 80 | 4.03 | 12.7 | 0.260 | 0.1412 | 0.4 |
| 81 | 4.09 | 12.6 | 0.251 | 0.1568 | 0.4 |
| 82 | 4.14 | 12.6 | 0.233 | 0.1507 | 0.4 |
| 83 | 4.22 | 12.6 | 0.383 | 0.1827 | 1.0 |
| 84 | 4.32 | 12.6 | 0.439 | 0.1290 | 1.3 |
| 85 | 4.38 | 12.6 | 0.338 | 0.1409 | 0.7 |
| 86 | 4.44 | 12.6 | 0.489 | 0.1409 | 1.5 |
| 87 | 4.52 | 12.5 | 0.396 | 0.1297 | 1.0 |
| 88 | 4.55 | 12.5 | 0.430 | 0.1290 | 1.2 |
| 89 | 4.60 | 12.5 | 0.441 | 0.1800 | 1.0 |
| 90 | 4.67 | 12.5 | 0.452 | 0.1850 | 1.0 |
| 91 | 4.73 | 12.5 | 0.305 | 0.2262 | 0.5 |
| 92 | 4.77 | 12.5 | 0.318 | 0.1846 | 0.6 |
| 93 | 4.84 | 12.5 | 0.364 | 0.1946 | 1.0 |
| 94 | 4.88 | 12.5 | 0.159 | 0.1838 | 0.1 |
| 95 | 4.93 | 12.4 | 0.287 | 0.1840 | 0.6 |
| 96 | 4.98 | 12.4 | 0.202 | 0.2002 | 0.2 |
| 97 | 5.02 | 12.4 | 0.240 | 0.2233 | 0.3 |
| 98 | 5.04 | 12.4 | 0.249 | 0.1904 | 0.3 |
| 99 | 5.10 | 12.4 | 0.289 | 0.2040 | 0.4 |
| 100 | 5.13 | 12.4 | 0.219 | 0.1984 | 0.2 |
| 101 | 5.16 | 12.4 | 0.218 | 0.1921 | 0.2 |
| 102 | 5.21 | 12.4 | 0.280 | 0.2419 | 0.3 |
| 103 | 5.27 | 12.4 | 0.326 | 0.2580 | 0.6 |
| 104 | 5.34 | 12.3 | 0.367 | 0.1719 | 0.7 |
| 105 | 5.40 | 12.3 | 0.388 | 0.1870 | 0.7 |
| 106 | 5.47 | 12.3 | 0.441 | 0.1983 | 0.9 |
| 107 | 5.58 | 12.3 | 0.337 | 0.2324 | 0.7 |
| 108 | 6.12 | 12.1 | 0.124 | 0.1236 | 0.1 |

The heat capacity comes to 1.38 MJ/(m³ K), and the last column to 0.276 W/(m K). The mean mode moves at 0.33 km/s and has a width of 0.11 THz, against a mean spacing between branches of 6.15/108 = 0.057 THz. Weighted by the particle conductivity, the median speed is 0.95 km/s, the median lifetime 6.2 ps and the median mean free path 5.9 nm.

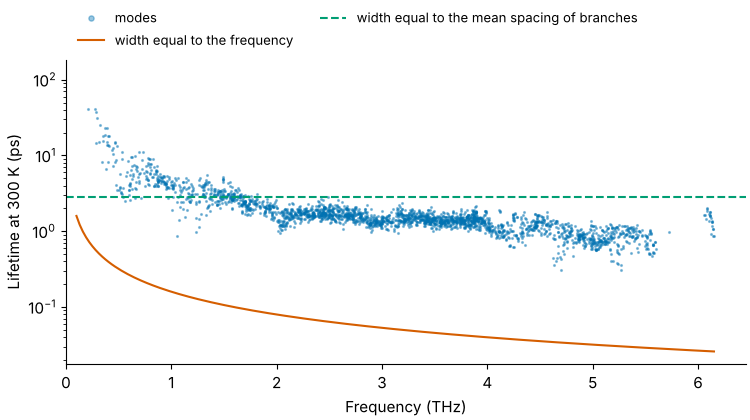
The lifetimes at 300 K of 2,500 modes of S2, picked at random from the mesh's distinct wave vectors. Modes below the dashed line overlap their neighbours, as do some above it where branches crowd. Below the solid line a mode would hardly oscillate, and none of those drawn lies there.

#### The conductivity

Conductivities are in W/(m K). x, y and z are the Cartesian axes in which the conventional cell's unit vectors are a = (1.000, 0.010, 0.008), b = (−0.247, 0.969, 0.002), c = (−0.200, −0.168, 0.965).

| T (K) | xx | yy | zz | yz | xz | xy | Mean as particles | Mean between branches | Mean in total | Width ÷ frequency, capped at 100%, mean by heat capacity |
| --- | --- | --- | --- | --- | --- | --- | --- | --- | --- | --- |
| 50 | 1.254 | 3.006 | 1.521 | 0.007 | −0.232 | −0.687 | 1.854 | 0.074 | 1.927 | 0.6% |
| 100 | 0.636 | 1.548 | 0.801 | −0.007 | −0.125 | −0.319 | 0.845 | 0.150 | 0.995 | 1.2% |
| 150 | 0.467 | 1.136 | 0.611 | −0.010 | −0.097 | −0.222 | 0.555 | 0.183 | 0.738 | 1.9% |
| 200 | 0.387 | 0.933 | 0.524 | −0.010 | −0.084 | −0.178 | 0.415 | 0.200 | 0.615 | 2.5% |
| 300 | 0.309 | 0.729 | 0.441 | −0.011 | −0.072 | −0.134 | 0.276 | 0.217 | 0.493 | 3.7% |
| 400 | 0.272 | 0.625 | 0.400 | −0.011 | −0.066 | −0.112 | 0.207 | 0.225 | 0.432 | 5.0% |
| 500 | 0.251 | 0.560 | 0.375 | −0.011 | −0.062 | −0.098 | 0.166 | 0.230 | 0.395 | 6.2% |
| 600 | 0.237 | 0.516 | 0.358 | −0.011 | −0.059 | −0.088 | 0.138 | 0.232 | 0.370 | 7.5% |
| 750 | 0.224 | 0.470 | 0.339 | −0.011 | −0.055 | −0.078 | 0.110 | 0.234 | 0.344 | 9.4% |
| 900 | 0.216 | 0.438 | 0.324 | −0.010 | −0.052 | −0.070 | 0.092 | 0.234 | 0.326 | 11.2% |

At 300 K the principal values are 0.244, 0.467 and 0.769, and the terms between branches give 44% of the mean. From 300 to 600 K the mean goes as T to the power −0.41, where particles with a classical heat capacity would give −1. The value at 50 K hangs on few modes, and is the least sure.

With the heat capacity C, the mean conductivity gives the diffusivity κ/C, which sets how fast a change of temperature spreads, and the effusivity √(κC), which sets how much heat a surface takes up.

| T (K) | κ (W/(m K)) | C (MJ/(m³ K)) | Diffusivity (mm²/s) | Effusivity (W √s/(m² K)) |
| --- | --- | --- | --- | --- |
| 100 | 0.995 | 1.15 | 0.865 | 1070 |
| 300 | 0.493 | 1.38 | 0.357 | 820 |
| 600 | 0.370 | 1.41 | 0.263 | 720 |

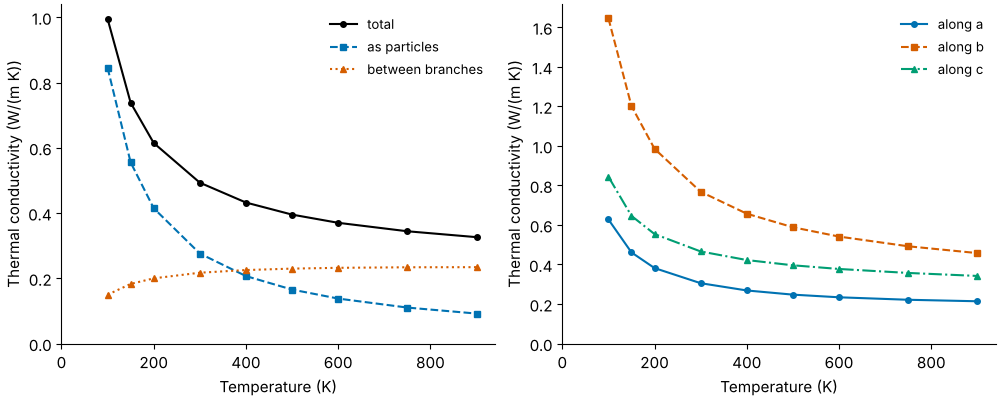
The lattice's thermal conductivity of S2, from the first run (on a mesh, with Lorentzian lines), as the mean over directions with its two parts (left), and in total along the conventional cell's axes (right).

#### Which phonons carry it

| Frequency (THz) | Particle conductivity at 300 K (mW/(m K)) |
| --- | --- |
| 0.00 to 0.31 | 35.6 |
| 0.31 to 0.62 | 57.1 |
| 0.62 to 0.92 | 67.1 |
| 0.92 to 1.23 | 28.5 |
| 1.23 to 1.54 | 19.8 |
| 1.54 to 1.85 | 14.3 |
| 1.85 to 2.15 | 7.7 |
| 2.15 to 2.46 | 6.3 |
| 2.46 to 2.77 | 6.1 |
| 2.77 to 3.08 | 3.9 |
| 3.08 to 3.38 | 4.8 |
| 3.38 to 3.69 | 4.3 |
| 3.69 to 4.00 | 2.8 |
| 4.00 to 4.31 | 2.4 |
| 4.31 to 4.61 | 5.9 |
| 4.61 to 4.92 | 3.7 |
| 4.92 to 5.23 | 2.3 |
| 5.23 to 5.54 | 2.9 |
| 5.54 to 5.84 | 0.6 |
| 5.84 to 6.15 | 0.1 |

| Mean free path up to (nm) | Share of the particle conductivity |
| --- | --- |
| 0.24 | 1.1% |
| 0.48 | 5.8% |
| 0.96 | 16.8% |
| 1.9 | 28.1% |
| 3.9 | 41.0% |
| 7.7 | 55.7% |
| 15 | 71.2% |
| 31 | 85.4% |
| 62 | 98.0% |

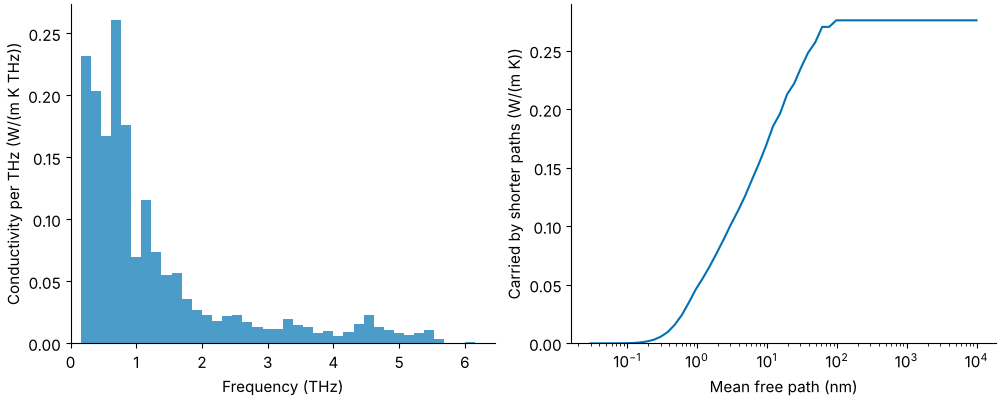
Which phonons of S2 carry the particle part of the conductivity at 300 K, by frequency (left) and accumulated over mean free path (right). Half of it comes from under 0.8 THz, and half from paths shorter than 5.9 nm.

Walls a distance L apart add a rate of about v/L to each mode. This is the mean conductivity with them, taking the terms between branches as unchanged, beside that of an isotopically pure crystal.

| T (K) | Large crystal | L = 10 nm | L = 30 nm | L = 100 nm | L = 1,000 nm | No isotopes |
| --- | --- | --- | --- | --- | --- | --- |
| 100 | 0.995 | 0.473 | 0.630 | 0.792 | 0.960 | 1.00 |
| 300 | 0.493 | 0.383 | 0.429 | 0.465 | 0.489 | 0.494 |
| 600 | 0.370 | 0.331 | 0.350 | 0.362 | 0.369 | 0.370 |

#### Convergence

At 300 K, as means over directions in W/(m K):

| Run | Wave vectors | Range of the constants (Å) | As particles | Between branches | Total |
| --- | --- | --- | --- | --- | --- |
| Main | 147 | 6.92 | 0.276 | 0.217 | 0.493 |
| Coarser mesh | 60 | 6.92 | 0.223 | 0.222 | 0.445 |
| Coarser mesh and shorter range | 60 | 5.68 | 0.221 | 0.222 | 0.443 |

The runs' differences give an error bar on the mean at 300 K. Where the finer mesh gives more, what a mesh misses is taken to go as its spacing.

| Source | Arithmetic | Change (W/(m K)) |
| --- | --- | --- |
| Mesh, carried on to an endless one | (0.493 − 0.445)/(∛(147/60) − 1) | 0.138 |
| Range of the constants | 0.443 − 0.445 | −0.002 |

The root of the sum of their squares is 0.138 W/(m K).

A finite mesh misses the longest sound waves, and relaxation times treat collisions that keep the crystal momentum as if they resisted the flow. Both tend to make the value too low, and leaving out four-phonon scattering and defects makes it too high.

### The polymorph's values

At 300 K the mean is 0.49 ± 0.14 W/(m K). That bar is the mean's alone, and covers the mesh and the range of the third-order constants, but those constants weren't tested against DFT for S2. It doesn't cover the harmonic supercell's size, four-phonon scattering, the shift of frequencies with temperature or defects, which may matter more.

At 300 K S2 conducts 0.305, 0.768 and 0.466 W/(m K) along its conventional axes a, b and c. Half of its particle part comes from mean free paths under 5.9 nm, and grains of 30 nm would bring the mean down to 0.429 W/(m K).

This is the lattice's part alone. If it is a metal, as in the DFT that relaxed it, the electrons carry heat too and scatter the phonons, and both are left out. The potential has no spins, so magnetic order, its heat capacity and its coupling to the lattice are left out. In S2 41% of the rms force at 600 K isn't harmonic, so its values at that temperature and above are rough. No separate long-range electric term is added to the phonons, so the splitting of longitudinal from transverse optical modes is missing at Γ and rough near it. The values are for a perfect crystal, and assume that the phase survives at each temperature.



## Inelastic neutron scattering of polymorph S2

The phonons here are calculated in the learned interatomic potential that was used for the structure search.

A neutron that creates a phonon loses that phonon's energy, so the scattering at each momentum transfer Q maps the spectrum. For one mode of angular frequency ω and eigenvector e, the strength is |Σ b·exp(−Q·U·Q/2)·(Q·e)/√m|²·(n + 1)·ħ/(2ω). Σ runs over the primitive cell's N atoms, b is the natural element's coherent scattering length in pymatgen's table, U the atom's mean square displacement, m its mass and n the mode's occupation. The dynamical matrix is taken at Q with the atoms' positions in its phases, so e already holds the phase factor through which the atoms interfere. S(Q, E) is the sum of the strengths in an energy bin, averaged over the directions of Q, and divided by N and by the bin's width. Modes under 0.1 THz are left out.

### Polymorph S2

The phonons are the learned potential's, from a supercell of 1440 atoms. In each of 40 shells of Q, 0.25 1/Å thick, 100 vectors were drawn at random. The table gives S(Q, E) in thousandths of fm² per meV and atom, averaged over ranges of Q in 1/Å. Empty rows are skipped. Below the optical modes the scattering comes from few of the vectors, and is the least sure. Warming fills the low modes, but its thermal factor also weakens every one-phonon line, so the warm spectrum can lie under the cold one at high energies.

| Energy (meV) | 20 K, Q 0 to 2 | 20 K, Q 2 to 4 | 20 K, Q 4 to 6 | 20 K, Q 6 to 8 | 20 K, Q 8 to 10 | 300 K, Q 2 to 10 |
| --- | --- | --- | --- | --- | --- | --- |
| 0.0 to 0.7 | 0.1 | 4.4 | 54.6 | 66.6 | 18.3 | 231.1 |
| 0.7 to 1.3 | 4.3 | 25.9 | 73.8 | 109.3 | 162.4 | 482.6 |
| 1.3 to 2.0 | 6.4 | 56.2 | 154.1 | 248.0 | 367.8 | 855.5 |
| 2.0 to 2.6 | 7.8 | 96.5 | 205.4 | 401.9 | 606.0 | 979.7 |
| 2.6 to 3.3 | 6.6 | 64.4 | 153.6 | 265.7 | 376.5 | 630.7 |
| 3.3 to 4.0 | 6.2 | 58.8 | 143.2 | 270.2 | 386.7 | 541.5 |
| 4.0 to 4.6 | 4.2 | 40.1 | 106.4 | 193.2 | 277.1 | 393.8 |
| 4.6 to 5.3 | 3.4 | 38.4 | 86.5 | 157.2 | 244.1 | 310.9 |
| 5.3 to 6.0 | 3.6 | 36.0 | 91.3 | 164.8 | 242.0 | 287.0 |
| 6.0 to 6.6 | 3.4 | 40.2 | 99.0 | 173.4 | 263.7 | 287.9 |
| 6.6 to 7.3 | 4.1 | 40.0 | 94.1 | 183.9 | 269.2 | 272.2 |
| 7.3 to 7.9 | 2.5 | 26.7 | 63.9 | 116.1 | 183.5 | 172.6 |
| 7.9 to 8.6 | 4.0 | 41.0 | 110.2 | 202.9 | 323.2 | 264.2 |
| 8.6 to 9.3 | 4.9 | 47.1 | 122.1 | 221.4 | 321.0 | 267.9 |
| 9.3 to 9.9 | 6.0 | 50.4 | 128.7 | 238.5 | 347.1 | 264.9 |
| 9.9 to 10.6 | 7.4 | 60.8 | 154.9 | 285.7 | 419.7 | 299.3 |
| 10.6 to 11.2 | 6.2 | 47.9 | 128.5 | 244.2 | 379.2 | 244.1 |
| 11.2 to 11.9 | 5.7 | 40.0 | 110.6 | 209.6 | 307.3 | 196.8 |
| 11.9 to 12.6 | 5.6 | 41.5 | 105.2 | 190.3 | 287.1 | 181.3 |
| 12.6 to 13.2 | 4.3 | 29.1 | 78.0 | 146.3 | 223.4 | 130.8 |
| 13.2 to 13.9 | 6.1 | 35.2 | 96.8 | 169.8 | 269.2 | 152.0 |
| 13.9 to 14.6 | 7.2 | 43.7 | 119.4 | 212.6 | 317.8 | 179.3 |
| 14.6 to 15.2 | 5.7 | 37.0 | 98.7 | 178.8 | 272.1 | 147.4 |
| 15.2 to 15.9 | 7.7 | 43.2 | 116.4 | 208.7 | 320.0 | 164.5 |
| 15.9 to 16.5 | 7.8 | 44.0 | 121.2 | 206.9 | 343.3 | 162.7 |
| 16.5 to 17.2 | 3.0 | 20.9 | 50.3 | 94.0 | 141.8 | 71.2 |
| 17.2 to 17.9 | 1.9 | 12.3 | 31.1 | 57.3 | 81.1 | 41.9 |
| 17.9 to 18.5 | 2.2 | 13.8 | 35.6 | 64.8 | 92.1 | 45.5 |
| 18.5 to 19.2 | 2.3 | 15.1 | 38.9 | 64.1 | 100.8 | 47.9 |
| 19.2 to 19.8 | 2.6 | 15.5 | 39.0 | 73.6 | 115.2 | 51.8 |
| 19.8 to 20.5 | 3.5 | 19.5 | 48.3 | 91.0 | 137.8 | 62.9 |
| 20.5 to 21.2 | 3.9 | 20.6 | 56.3 | 105.7 | 151.9 | 68.8 |
| 21.2 to 21.8 | 3.2 | 16.0 | 44.0 | 83.0 | 120.2 | 52.7 |
| 21.8 to 22.5 | 1.5 | 8.5 | 21.9 | 40.1 | 67.6 | 25.8 |
| 22.5 to 23.2 | 1.5 | 6.4 | 15.8 | 31.8 | 47.4 | 19.5 |
| 23.2 to 23.8 | 0.1 | 0.6 | 1.6 | 2.5 | 4.8 | 1.7 |
| 23.8 to 24.5 | 0.0 | 0.0 | 0.0 | 0.0 | 0.1 | 0.0 |
| 24.5 to 25.1 | 0.1 | 0.3 | 0.9 | 2.0 | 2.7 | 1.2 |
| 25.1 to 25.8 | 0.8 | 2.5 | 6.4 | 13.6 | 22.2 | 8.6 |

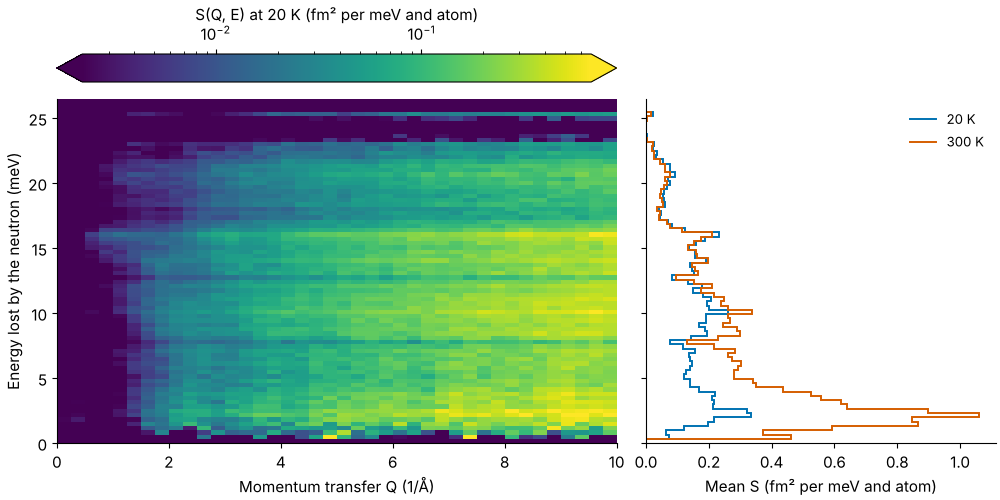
The coherent one-phonon scattering by a powder of S2 at 20 K (left, on a logarithmic scale), and its mean over Q from 2 to 10 1/Å at two temperatures (right). The speckle comes from sampling 100 vectors in each shell of Q.

These are the peaks of the mean spectrum at 20 K. A peak is a bin, 0.33 meV wide, that stands over three combined standard errors above the dip between it and any higher one. The search starts after the first bin that lies wholly above 0.1 THz, and at most the ten highest are listed.

| Energy (meV) | THz | S (fm² per meV and atom) | Standard error of S over ten batches of directions |
| --- | --- | --- | --- |
| 2.1 | 0.52 | 0.3334 | ±0.0148 |
| 7.1 | 1.72 | 0.1552 | ±0.0035 |
| 8.4 | 2.04 | 0.1949 | ±0.0043 |
| 10.1 | 2.44 | 0.2597 | ±0.0046 |
| 12.1 | 2.92 | 0.1793 | ±0.0028 |
| 14.1 | 3.40 | 0.1895 | ±0.0028 |
| 16.0 | 3.88 | 0.2340 | ±0.0038 |
| 18.4 | 4.44 | 0.0617 | ±0.0014 |
| 20.7 | 5.00 | 0.0917 | ±0.0023 |
| 25.3 | 6.12 | 0.0223 | ±0.0009 |

### Limits

As a test, six supercells were drawn from the harmonic phonons' own distribution of displacements, with zero-point motion. This is the rms force that the harmonic constants miss in them, as a share of the whole, at the first of 100, 300 and 600 K where it passes 40%. The test's supercell is smaller than the phonons', and has harmonic constants of its own. A large share need not shift an element's mean frequency much.

| T (K) | All atoms of S2 | Br | Sm | Au |
| --- | --- | --- | --- | --- |
| 600 | 41% | 38% | 39% | 47% |

The bars cover the sampling alone. Incoherent scattering, absorption, scattering by several phonons and the modes' widths are left out, as is which Q and E an instrument can reach. In S2 41% of the rms force at 600 K isn't harmonic, so its values at that temperature and above are rough. No separate long-range electric term is added to the phonons, so the splitting of longitudinal from transverse optical modes is missing at Γ and rough near it. Neutrons are strongly absorbed by natural Sm, and that absorption is left out. The potential has no spins, and magnetic scattering is left out. The scattering length of Sm is complex and depends on energy, and one real number is used for it.

## Powder patterns and thermal motion of polymorph S2

DFT here is VASP in r²SCAN+rVV10.

The phonons here are calculated in the learned interatomic potential that was used for the structure search.

A powder pattern is how a laboratory would recognise the phase. The lines' places follow from the cell by Bragg's law, λ = 2d sin θ, and their strengths from the structure factor F = Σ f·exp(−2π² g·U·g)·exp(2πi g·r), summed over the atoms. Here g is the reciprocal vector of length 1/d, r an atom's place, U its tensor of mean square displacements, and f its scattering strength. For X-rays f starts at the atomic number and falls with sin θ/λ, and for neutrons it's a fixed length, which doesn't grow with the atomic number. Both come from standard tables for neutral, natural atoms. The wavelength is set to λ = 1.5406 Å (copper Kα₁) throughout.

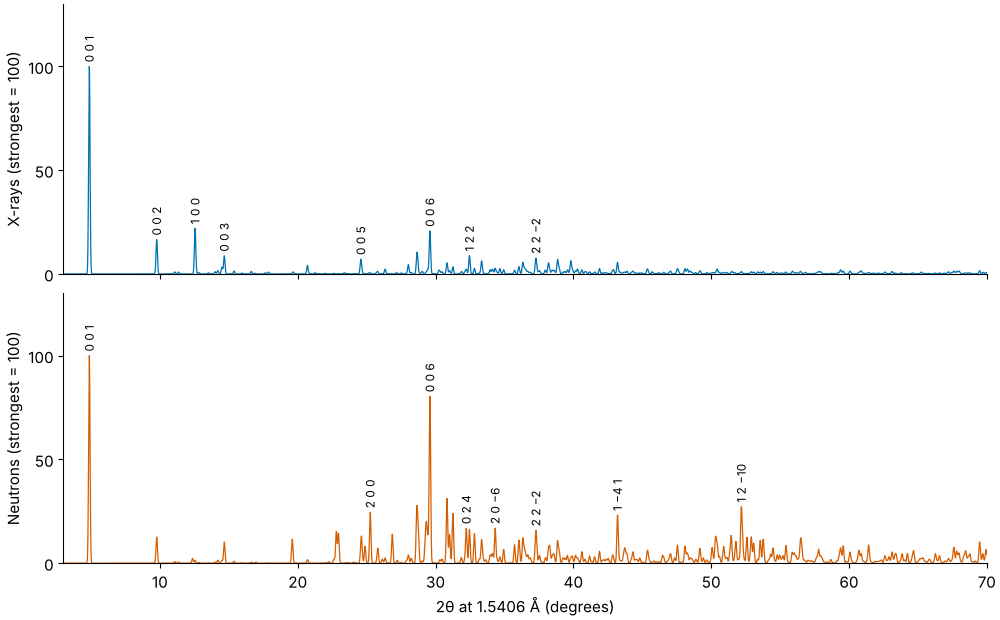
The calculated powder pattern of S2, for X-rays (top) and neutrons (bottom). Lines are given a full width of 0.12°, and some strong peaks are labelled, in the conventional cell of S2, by the reflection that adds the most at their top.

### Polymorph S2

DFT's static cell, in P1, has a = 7.470, b = 8.358 and c = 18.507 Å, with α = 96.3°, β = 101.3° and γ = 104.6°. The thermal strain comes from the learned potential's phonons in twelve strained cells. To first order it is the elastic compliance times Σ E·γ/V, where E is a mode's energy with its zero-point part, γ its Grüneisen tensor and V the volume. At 300 K that gives 0.29%, 0.17% and 1.10% along a, b and c. The cell then has a = 7.492, b = 8.372 and c = 18.712 Å, with α = 96.1°, β = 101.3° and γ = 104.8°, which is 1.5% larger in volume. The fractional coordinates are left as DFT's.

#### Thermal motion

An atom of mass m has U = Σ E·e·e*/(m·ω²), averaged over the mesh's wave vectors and summed over the branches, where E is a mode's energy with its zero-point part and e the atom's part of its eigenvector. These come from the learned potential's harmonic phonons, on a mesh of 10×10×4. A finite mesh misses a little of the longest waves' motion. At 300 K the distinct sites have the following, in Å², with B = 8π²U for the mean.

| Element and Wyckoff letter | x | y | z | Least U | Middle | Greatest | Mean U | B |
| --- | --- | --- | --- | --- | --- | --- | --- | --- |
| Br a | 0.2555 | 0.9182 | 0.4937 | 0.0120 | 0.0183 | 0.0272 | 0.0192 | 1.51 |
| Br a | 0.2565 | 0.4166 | 0.4933 | 0.0121 | 0.0183 | 0.0272 | 0.0192 | 1.51 |
| Br a | 0.3279 | 0.3334 | 0.9898 | 0.0125 | 0.0154 | 0.0243 | 0.0174 | 1.37 |
| Br a | 0.7776 | 0.6608 | 0.0106 | 0.0125 | 0.0154 | 0.0243 | 0.0174 | 1.37 |
| Br a | 0.4331 | 0.6455 | 0.1589 | 0.0159 | 0.0185 | 0.0212 | 0.0185 | 1.46 |
| Br a | 0.6710 | 0.3503 | 0.8415 | 0.0159 | 0.0185 | 0.0212 | 0.0185 | 1.46 |
| Br a | 0.6706 | 0.8773 | 0.8394 | 0.0162 | 0.0180 | 0.0199 | 0.0180 | 1.42 |
| Br a | 0.4340 | 0.1181 | 0.1617 | 0.0162 | 0.0180 | 0.0199 | 0.0180 | 1.42 |
| Br a | 0.1995 | 0.9687 | 0.8176 | 0.0146 | 0.0164 | 0.0233 | 0.0181 | 1.43 |
| Br a | 0.9051 | 0.0275 | 0.1837 | 0.0146 | 0.0164 | 0.0233 | 0.0181 | 1.43 |
| Br a | 0.9074 | 0.4995 | 0.1852 | 0.0145 | 0.0165 | 0.0241 | 0.0184 | 1.45 |
| Br a | 0.1954 | 0.4943 | 0.8132 | 0.0145 | 0.0165 | 0.0241 | 0.0184 | 1.45 |
| Br a | 0.2931 | 0.3827 | 0.3115 | 0.0128 | 0.0189 | 0.0242 | 0.0186 | 1.47 |
| Br a | 0.3217 | 0.7237 | 0.6613 | 0.0168 | 0.0178 | 0.0231 | 0.0193 | 1.52 |
| Br a | 0.8190 | 0.1121 | 0.6902 | 0.0121 | 0.0178 | 0.0253 | 0.0184 | 1.45 |
| Br a | 0.7881 | 0.7733 | 0.3351 | 0.0174 | 0.0183 | 0.0248 | 0.0202 | 1.59 |
| Br a | 0.8498 | 0.5803 | 0.5081 | 0.0121 | 0.0183 | 0.0272 | 0.0192 | 1.51 |
| Br a | 0.8501 | 0.0781 | 0.5078 | 0.0120 | 0.0183 | 0.0272 | 0.0192 | 1.51 |
| Br a | 0.2861 | 0.8819 | 0.3115 | 0.0121 | 0.0178 | 0.0254 | 0.0184 | 1.45 |
| Br a | 0.3197 | 0.2206 | 0.6649 | 0.0174 | 0.0183 | 0.0248 | 0.0202 | 1.59 |
| Br a | 0.8108 | 0.6153 | 0.6896 | 0.0128 | 0.0189 | 0.0242 | 0.0186 | 1.47 |
| Br a | 0.7845 | 0.2737 | 0.3398 | 0.0168 | 0.0178 | 0.0231 | 0.0193 | 1.52 |
| Sm a | 0.0653 | 0.0986 | 0.3828 | 0.0109 | 0.0127 | 0.0257 | 0.0164 | 1.30 |
| Sm a | 0.0400 | 0.8973 | 0.6190 | 0.0109 | 0.0127 | 0.0257 | 0.0164 | 1.30 |
| Sm a | 0.0413 | 0.3997 | 0.6223 | 0.0110 | 0.0127 | 0.0257 | 0.0165 | 1.30 |
| Sm a | 0.0662 | 0.5970 | 0.3825 | 0.0110 | 0.0127 | 0.0257 | 0.0165 | 1.30 |
| Sm a | 0.9747 | 0.1872 | 0.8530 | 0.0121 | 0.0125 | 0.0223 | 0.0156 | 1.23 |
| Sm a | 0.1297 | 0.8089 | 0.1491 | 0.0121 | 0.0125 | 0.0223 | 0.0156 | 1.23 |
| Sm a | 0.9325 | 0.6788 | 0.8543 | 0.0118 | 0.0133 | 0.0228 | 0.0160 | 1.26 |
| Sm a | 0.1725 | 0.3169 | 0.1467 | 0.0118 | 0.0133 | 0.0228 | 0.0160 | 1.26 |
| Au a | 0.5300 | 0.8325 | 0.9970 | 0.0121 | 0.0149 | 0.0675 | 0.0315 | 2.49 |
| Au a | 0.9004 | 0.3720 | 0.0027 | 0.0108 | 0.0137 | 0.0208 | 0.0151 | 1.19 |
| Au a | 0.5720 | 0.1570 | 0.0014 | 0.0121 | 0.0149 | 0.0676 | 0.0315 | 2.49 |
| Au a | 0.2022 | 0.6212 | 0.9994 | 0.0108 | 0.0137 | 0.0208 | 0.0151 | 1.19 |
| Au a | 0.8973 | 0.0487 | 0.0052 | 0.0101 | 0.0134 | 0.0181 | 0.0139 | 1.09 |
| Au a | 0.2084 | 0.9443 | 0.9970 | 0.0101 | 0.0134 | 0.0181 | 0.0139 | 1.09 |

| T (K) | Mean U of Br | Mean U of Sm | Mean U of Au |
| --- | --- | --- | --- |
| 0 | 0.0024 | 0.0016 | 0.0016 |
| 100 | 0.0066 | 0.0056 | 0.0069 |
| 200 | 0.0126 | 0.0108 | 0.0135 |
| 300 | 0.0187 | 0.0161 | 0.0202 |
| 400 | 0.0248 | 0.0215 | 0.0268 |
| 600 | 0.0371 | 0.0321 | 0.0402 |
| 900 | 0.0555 | 0.0482 | 0.0603 |

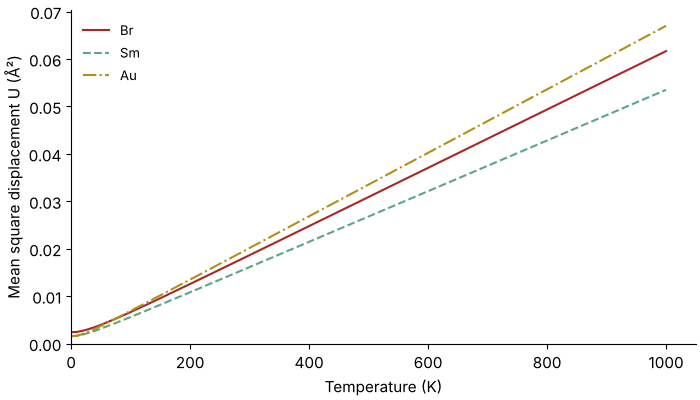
The harmonic mean square displacement along one direction in S2, averaged over directions and over each element's atoms. What remains at 0 K is zero-point motion.

#### The strongest X-ray line, worked through

For 0 0 1, d = 18.0976 Å, so 2θ = 4.88° and sin θ/λ = 0.0276 per Å. Each element's sum is over its atoms in the calculated cell of 36, and holds their phases and thermal factors.

| Element | f (electrons) | Sum, real part | Imaginary part |
| --- | --- | --- | --- |
| Br | 34.77 | −1.831 | −0.021 |
| Sm | 61.51 | −0.523 | −0.019 |
| Au | 78.64 | 5.986 | 0.017 |

Adding f times each sum gives |F| = 374.9 electrons. The line's strength is |F|² times the number of equivalent reflections, 2, times the Lorentz and polarisation factor (1 + cos²2θ)/(sin²θ·cos θ) = 1101.0. Neutrons have the same form without the factor 1 + cos²2θ.

#### Lines

From 2θ = 3.1° to 70°, 262 distinct reflections reach 1% of the strongest for X-rays or for neutrons. These are the 150 strongest. Reflections that overlap are listed apart.

| h k l | d (Å) | 2θ (°) | Equivalents | X-ray F (electrons) | X-ray strength (strongest = 100) | Neutron F (fm) | Neutron strength (strongest = 100) |
| --- | --- | --- | --- | --- | --- | --- | --- |
| 0 0 1 | 18.0976 | 4.88 | 2 | 374.9 | 100.0 | 32.8 | 100.0 |
| 0 0 2 | 9.0488 | 9.77 | 2 | 306.4 | 16.6 | 23.3 | 12.6 |
| 1 0 −1 | 7.1512 | 12.37 | 2 | 7.2 | 0.0 | 12.4 | 2.2 |
| 1 0 0 | 7.0454 | 12.55 | 2 | 454.9 | 22.0 | 9.6 | 1.3 |
| 1 0 1 | 6.1034 | 14.50 | 2 | 202.7 | 3.3 | 11.0 | 1.3 |
| 0 0 3 | 6.0325 | 14.67 | 2 | 306.3 | 7.3 | 29.6 | 9.1 |
| 0 0 4 | 4.5244 | 19.61 | 2 | 46.9 | 0.1 | 44.2 | 11.5 |
| 1 0 −4 | 4.2867 | 20.70 | 2 | 325.0 | 4.0 | 17.6 | 1.6 |
| 0 2 −2 | 3.8972 | 22.80 | 2 | 4.8 | 0.0 | 58.6 | 15.1 |
| −1 2 1 | 3.8714 | 22.95 | 2 | 69.5 | 0.1 | 57.5 | 14.3 |
| 0 0 5 | 3.6195 | 24.58 | 2 | 489.7 | 6.4 | 28.1 | 3.0 |
| 0 2 −3 | 3.6144 | 24.61 | 2 | 105.9 | 0.3 | 42.0 | 6.7 |
| −1 2 2 | 3.6085 | 24.65 | 2 | 192.0 | 1.0 | 37.6 | 5.3 |
| 2 0 −2 | 3.5756 | 24.88 | 2 | 50.0 | 0.1 | 45.8 | 7.8 |
| 2 0 0 | 3.5227 | 25.26 | 2 | 94.5 | 0.2 | 82.3 | 24.4 |
| 0 2 2 | 3.4486 | 25.81 | 2 | 193.5 | 0.9 | 44.9 | 7.0 |
| 1 −2 3 | 3.3809 | 26.34 | 2 | 316.0 | 2.3 | 27.5 | 2.5 |
| 2 0 1 | 3.3163 | 26.86 | 2 | 47.5 | 0.0 | 66.1 | 14.0 |
| 1 2 −2 | 3.1807 | 28.03 | 2 | 470.4 | 4.5 | 36.2 | 3.9 |
| 2 0 −4 | 3.1579 | 28.24 | 2 | 201.3 | 0.8 | 28.5 | 2.4 |
| 1 2 0 | 3.1153 | 28.63 | 2 | 388.4 | 2.9 | 72.9 | 15.1 |
| 2 −2 0 | 3.1152 | 28.63 | 2 | 262.8 | 1.3 | 39.2 | 4.4 |
| −2 2 1 | 3.1103 | 28.68 | 2 | 606.9 | 7.1 | 57.1 | 9.2 |
| 0 2 3 | 3.1022 | 28.75 | 2 | 204.3 | 0.8 | 68.0 | 13.0 |
| 2 0 2 | 3.0517 | 29.24 | 2 | 108.7 | 0.2 | 52.6 | 7.5 |
| 1 −2 4 | 3.0437 | 29.32 | 2 | 115.5 | 0.2 | 63.3 | 10.9 |
| 1 0 −6 | 3.0402 | 29.35 | 2 | 219.6 | 0.9 | 53.9 | 7.9 |
| 2 −2 1 | 3.0313 | 29.44 | 2 | 259.9 | 1.2 | 59.3 | 9.5 |
| 0 0 6 | 3.0163 | 29.59 | 2 | 1040.1 | 19.5 | 170.3 | 77.3 |
| 1 2 −4 | 2.8980 | 30.83 | 2 | 567.7 | 5.3 | 112.4 | 31.2 |
| 2 0 −5 | 2.8812 | 31.01 | 2 | 281.4 | 1.3 | 73.3 | 13.1 |
| −2 2 3 | 2.8591 | 31.26 | 2 | 461.3 | 3.4 | 99.8 | 23.9 |
| 2 1 −4 | 2.8062 | 31.86 | 2 | 242.1 | 0.9 | 33.2 | 2.6 |
| 0 2 4 | 2.7752 | 32.23 | 2 | 352.1 | 1.9 | 77.0 | 13.5 |
| 2 0 3 | 2.7742 | 32.24 | 2 | 161.7 | 0.4 | 37.5 | 3.2 |
| 1 2 2 | 2.7559 | 32.46 | 2 | 775.1 | 8.9 | 85.2 | 16.3 |
| 1 −2 5 | 2.7267 | 32.82 | 2 | 429.6 | 2.7 | 80.4 | 14.2 |
| 2 −2 3 | 2.6850 | 33.34 | 2 | 662.5 | 6.1 | 72.4 | 11.2 |
| −1 2 5 | 2.6383 | 33.95 | 2 | 368.1 | 1.8 | 38.6 | 3.1 |
| 2 1 −5 | 2.6271 | 34.10 | 2 | 272.8 | 1.0 | 33.1 | 2.2 |
| 0 2 −6 | 2.6234 | 34.15 | 2 | 343.4 | 1.6 | 37.3 | 2.8 |
| 2 0 −6 | 2.6103 | 34.33 | 2 | 455.4 | 2.7 | 91.1 | 16.7 |
| 0 0 7 | 2.5854 | 34.67 | 2 | 435.5 | 2.4 | 36.5 | 2.6 |
| 1 0 6 | 2.5655 | 34.95 | 2 | 397.3 | 2.0 | 58.2 | 6.6 |
| 2 0 4 | 2.5110 | 35.73 | 2 | 390.3 | 1.8 | 68.7 | 8.9 |
| 2 −3 0 | 2.4896 | 36.05 | 2 | 508.0 | 3.0 | 67.5 | 8.4 |
| 1 2 −6 | 2.4714 | 36.32 | 2 | 527.8 | 3.2 | 56.7 | 5.9 |
| −2 3 1 | 2.4698 | 36.35 | 2 | 453.0 | 2.4 | 58.6 | 6.3 |
| 2 −3 1 | 2.4630 | 36.45 | 2 | 444.6 | 2.3 | 57.4 | 6.0 |
| −2 2 5 | 2.4564 | 36.55 | 2 | 401.9 | 1.8 | 42.9 | 3.3 |
| 3 −1 0 | 2.4486 | 36.67 | 2 | 227.2 | 0.6 | 35.4 | 2.2 |
| 2 2 −2 | 2.4103 | 37.28 | 2 | 758.3 | 6.3 | 81.9 | 11.6 |
| −2 3 2 | 2.4066 | 37.33 | 2 | 381.2 | 1.6 | 48.1 | 4.0 |
| 2 −3 2 | 2.3942 | 37.54 | 2 | 364.3 | 1.4 | 45.7 | 3.6 |
| 3 −1 1 | 2.3670 | 37.98 | 2 | 281.2 | 0.8 | 36.2 | 2.2 |
| −3 2 1 | 2.3550 | 38.18 | 2 | 593.7 | 3.6 | 56.7 | 5.3 |
| −3 1 4 | 2.3504 | 38.26 | 2 | 271.1 | 0.8 | 36.7 | 2.2 |
| 3 0 0 | 2.3485 | 38.30 | 2 | 302.5 | 0.9 | 57.5 | 5.5 |
| 1 3 −2 | 2.3389 | 38.46 | 2 | 412.3 | 1.7 | 42.4 | 3.0 |
| 1 3 −1 | 2.3305 | 38.60 | 2 | 397.0 | 1.6 | 42.6 | 3.0 |
| 3 0 −4 | 2.3160 | 38.85 | 2 | 715.7 | 5.1 | 77.1 | 9.6 |
| −2 3 3 | 2.3096 | 38.97 | 2 | 344.1 | 1.2 | 45.6 | 3.3 |
| 1 3 −3 | 2.3089 | 38.98 | 2 | 381.6 | 1.4 | 39.2 | 2.5 |
| 2 −3 3 | 2.2932 | 39.26 | 2 | 310.8 | 0.9 | 39.0 | 2.4 |
| 3 −2 1 | 2.2759 | 39.57 | 2 | 227.4 | 0.5 | 42.9 | 2.9 |
| 3 0 1 | 2.2628 | 39.80 | 2 | 597.8 | 3.4 | 29.6 | 1.4 |
| 0 0 8 | 2.2622 | 39.82 | 2 | 489.1 | 2.3 | 15.2 | 0.4 |
| 1 3 −4 | 2.2447 | 40.14 | 2 | 337.7 | 1.1 | 38.1 | 2.2 |
| 3 0 −5 | 2.2196 | 40.61 | 2 | 455.2 | 1.9 | 59.0 | 5.2 |
| −2 3 4 | 2.1906 | 41.18 | 2 | 340.7 | 1.0 | 48.6 | 3.4 |
| 2 −3 4 | 2.1719 | 41.55 | 2 | 333.9 | 1.0 | 46.0 | 3.0 |
| 3 0 2 | 2.1547 | 41.89 | 2 | 471.0 | 1.9 | 54.1 | 4.1 |
| 1 −4 1 | 2.0923 | 43.20 | 2 | 807.5 | 5.1 | 130.5 | 22.7 |
| 1 2 −8 | 2.0725 | 43.64 | 2 | 216.5 | 0.4 | 45.9 | 2.8 |
| −2 2 7 | 2.0692 | 43.71 | 2 | 313.6 | 0.8 | 59.5 | 4.6 |
| 2 0 6 | 2.0662 | 43.78 | 2 | 113.4 | 0.1 | 55.5 | 4.0 |
| −2 3 5 | 2.0610 | 43.89 | 2 | 390.3 | 1.2 | 53.2 | 3.7 |
| 2 −3 5 | 2.0416 | 44.33 | 2 | 396.3 | 1.2 | 60.2 | 4.6 |
| 1 3 3 | 1.9981 | 45.35 | 2 | 351.5 | 0.9 | 45.1 | 2.5 |
| 0 4 0 | 1.9960 | 45.40 | 2 | 400.7 | 1.1 | 45.1 | 2.5 |
| 1 2 6 | 1.9530 | 46.46 | 2 | 42.6 | 0.0 | 52.9 | 3.3 |
| −2 3 6 | 1.9296 | 47.06 | 2 | 416.1 | 1.1 | 57.6 | 3.8 |
| 2 −2 7 | 1.9183 | 47.35 | 2 | 118.5 | 0.1 | 44.4 | 2.2 |
| 3 0 4 | 1.9107 | 47.55 | 2 | 419.6 | 1.1 | 59.2 | 4.0 |
| 2 −3 6 | 1.9106 | 47.55 | 2 | 418.1 | 1.1 | 63.8 | 4.6 |
| 2 2 4 | 1.8902 | 48.10 | 2 | 521.2 | 1.7 | 84.9 | 8.0 |
| 2 0 7 | 1.8857 | 48.22 | 2 | 155.4 | 0.1 | 46.2 | 2.4 |
| 1 3 4 | 1.8820 | 48.32 | 2 | 387.6 | 0.9 | 49.0 | 2.6 |
| 3 −2 5 | 1.8511 | 49.18 | 2 | 415.4 | 1.0 | 68.3 | 5.0 |
| 0 2 8 | 1.8423 | 49.43 | 2 | 101.5 | 0.1 | 48.6 | 2.5 |
| 1 4 −1 | 1.8205 | 50.06 | 2 | 26.4 | 0.0 | 59.8 | 3.7 |
| −4 2 3 | 1.8199 | 50.08 | 2 | 313.3 | 0.6 | 47.1 | 2.3 |
| 3 2 0 | 1.8122 | 50.31 | 2 | 235.0 | 0.3 | 98.0 | 9.9 |
| 0 0 10 | 1.8098 | 50.38 | 2 | 295.1 | 0.5 | 63.7 | 4.2 |
| 4 0 −3 | 1.8075 | 50.45 | 2 | 489.1 | 1.3 | 76.5 | 6.0 |
| −2 3 7 | 1.8024 | 50.60 | 2 | 377.6 | 0.8 | 48.2 | 2.4 |
| 4 0 −1 | 1.7937 | 50.86 | 2 | 319.5 | 0.6 | 58.5 | 3.5 |
| 1 4 0 | 1.7919 | 50.92 | 2 | 82.3 | 0.0 | 71.5 | 5.1 |
| 2 −3 7 | 1.7843 | 51.15 | 2 | 361.2 | 0.7 | 50.5 | 2.5 |
| 3 −4 1 | 1.7780 | 51.35 | 2 | 65.6 | 0.0 | 63.6 | 4.0 |
| 4 −2 1 | 1.7745 | 51.46 | 2 | 312.7 | 0.5 | 110.9 | 12.2 |
| 3 2 −6 | 1.7638 | 51.79 | 2 | 112.0 | 0.1 | 101.1 | 10.0 |
| 4 0 −5 | 1.7520 | 52.16 | 2 | 216.5 | 0.2 | 58.1 | 3.3 |
| −2 2 9 | 1.7520 | 52.17 | 2 | 246.7 | 0.3 | 106.9 | 11.1 |
| 1 2 −10 | 1.7506 | 52.21 | 2 | 309.0 | 0.5 | 117.5 | 13.3 |
| 1 4 1 | 1.7481 | 52.29 | 2 | 128.0 | 0.1 | 52.9 | 2.7 |
| 3 −4 2 | 1.7480 | 52.29 | 2 | 126.8 | 0.1 | 68.4 | 4.5 |
| −4 2 5 | 1.7388 | 52.59 | 2 | 169.8 | 0.1 | 110.9 | 11.7 |
| −1 4 5 | 1.7288 | 52.92 | 2 | 403.0 | 0.8 | 101.5 | 9.7 |
| −2 4 5 | 1.7239 | 53.08 | 2 | 323.3 | 0.5 | 73.9 | 5.1 |
| 0 4 −7 | 1.7232 | 53.10 | 2 | 268.4 | 0.4 | 56.0 | 2.9 |
| 1 −4 7 | 1.7096 | 53.56 | 2 | 429.9 | 0.9 | 108.3 | 10.9 |
| 3 −4 3 | 1.7041 | 53.75 | 2 | 176.0 | 0.1 | 60.7 | 3.4 |
| 1 4 −6 | 1.7031 | 53.78 | 2 | 332.8 | 0.5 | 87.9 | 7.1 |
| 0 2 9 | 1.6876 | 54.31 | 2 | 176.5 | 0.1 | 66.7 | 4.0 |
| −3 4 4 | 1.6830 | 54.48 | 2 | 328.1 | 0.5 | 75.3 | 5.1 |
| 3 0 6 | 1.6740 | 54.79 | 2 | 378.6 | 0.7 | 63.7 | 3.6 |
| 1 −2 10 | 1.6692 | 54.97 | 2 | 129.0 | 0.1 | 63.9 | 3.6 |
| 1 0 10 | 1.6622 | 55.21 | 2 | 155.8 | 0.1 | 52.2 | 2.4 |
| 2 2 6 | 1.6560 | 55.44 | 2 | 13.6 | 0.0 | 73.2 | 4.7 |
| 2 0 −11 | 1.6443 | 55.87 | 2 | 114.8 | 0.1 | 51.3 | 2.3 |
| 1 4 −7 | 1.6403 | 56.02 | 2 | 242.3 | 0.3 | 65.0 | 3.6 |
| 3 0 −10 | 1.6280 | 56.48 | 2 | 333.9 | 0.5 | 72.2 | 4.4 |
| 3 −2 7 | 1.6268 | 56.52 | 2 | 45.1 | 0.0 | 76.5 | 5.0 |
| −3 4 5 | 1.6250 | 56.59 | 2 | 205.1 | 0.2 | 66.1 | 3.7 |
| 4 0 3 | 1.5940 | 57.79 | 2 | 337.8 | 0.5 | 80.3 | 5.3 |
| 2 4 −4 | 1.5904 | 57.94 | 2 | 446.5 | 0.8 | 58.9 | 2.8 |
| −4 4 2 | 1.5552 | 59.38 | 2 | 387.4 | 0.6 | 54.8 | 2.4 |
| 0 2 10 | 1.5548 | 59.40 | 2 | 521.6 | 1.0 | 72.1 | 4.1 |
| 1 0 −12 | 1.5503 | 59.59 | 2 | 506.9 | 1.0 | 89.8 | 6.3 |
| 1 −2 11 | 1.5392 | 60.06 | 2 | 592.3 | 1.3 | 79.4 | 4.9 |
| 3 0 −11 | 1.5241 | 60.72 | 2 | 420.1 | 0.6 | 86.0 | 5.6 |
| 2 0 −12 | 1.5201 | 60.89 | 2 | 511.8 | 0.9 | 70.2 | 3.7 |
| 0 0 12 | 1.5081 | 61.43 | 2 | 377.6 | 0.5 | 104.5 | 8.2 |
| 3 2 −10 | 1.4827 | 62.60 | 2 | 478.5 | 0.8 | 66.1 | 3.2 |
| 2 0 10 | 1.4763 | 62.90 | 2 | 192.9 | 0.1 | 63.2 | 2.9 |
| −4 2 9 | 1.4718 | 63.12 | 2 | 498.2 | 0.8 | 71.1 | 3.6 |
| 4 2 0 | 1.4654 | 63.42 | 2 | 176.3 | 0.1 | 65.6 | 3.1 |
| 4 0 5 | 1.4562 | 63.87 | 2 | 59.8 | 0.0 | 62.0 | 2.7 |
| 5 0 −3 | 1.4487 | 64.24 | 2 | 62.7 | 0.0 | 71.1 | 3.5 |
| 1 0 12 | 1.4092 | 66.27 | 2 | 262.7 | 0.2 | 74.9 | 3.8 |
| 3 2 6 | 1.4039 | 66.55 | 2 | 303.3 | 0.3 | 64.6 | 2.8 |
| 3 4 −4 | 1.3843 | 67.62 | 2 | 569.4 | 0.9 | 91.9 | 5.5 |
| 4 −2 7 | 1.3811 | 67.80 | 2 | 379.8 | 0.4 | 77.9 | 4.0 |
| 2 4 4 | 1.3780 | 67.98 | 2 | 478.2 | 0.7 | 61.6 | 2.5 |
| 1 −6 4 | 1.3695 | 68.45 | 2 | 194.7 | 0.1 | 67.3 | 2.9 |
| −1 6 1 | 1.3639 | 68.77 | 2 | 142.7 | 0.1 | 77.4 | 3.8 |
| −5 4 1 | 1.3519 | 69.47 | 2 | 379.9 | 0.4 | 67.6 | 2.9 |
| −5 4 2 | 1.3518 | 69.48 | 2 | 604.8 | 1.0 | 96.4 | 5.9 |
| 2 4 −10 | 1.3443 | 69.92 | 2 | 273.5 | 0.2 | 69.9 | 3.1 |

### Limits

As a test, six supercells were drawn from the harmonic phonons' own distribution of displacements, with zero-point motion. This is the rms force that the harmonic constants miss in them, as a share of the whole, at the first of 100, 300 and 600 K where it passes 40%. The test's supercell is smaller than the phonons', and has harmonic constants of its own. A large share need not shift an element's mean frequency much.

| T (K) | All atoms of S2 | Br | Sm | Au |
| --- | --- | --- | --- | --- |
| 600 | 41% | 38% | 39% | 47% |

Texture, absorption, anomalous scattering and diffuse scattering are left out. The neutron pattern is the nuclei's alone, with no magnetic lines. Neutrons are strongly absorbed by natural Sm, and that absorption is left out. In S2 41% of the rms force at 600 K isn't harmonic, so its values at that temperature and above are rough. No separate long-range electric term is added to the phonons, so the splitting of longitudinal from transverse optical modes is missing at Γ and rough near it.

DFT did not finish relaxing S2, so its peaks' angles, and their shifts in the learned potential's cell, are for a cell that isn't at DFT's minimum.

## Local structure and the atoms' vibrations of polymorph S2

The phonons here are calculated in the learned interatomic potential that was used for the structure search.

Total scattering and X-ray absorption fine structure see distances between atoms, blurred by vibration. Neighbours tend to move together, so the blur is less than their separate motions would give. For two atoms joined by the unit vector d, the mean square relative displacement is σ² = d·U₁·d + d·U₂·d − 2⟨(d·u₁)(d·u₂)⟩, where U is an atom's own mean square displacement and the last term is summed over all the phonons with their phases.

### Polymorph S2

The phonons are the learned potential's, from a supercell of 1440 atoms and a mesh of 10×10×4 wave vectors. Distances are those of its static structure, with no thermal expansion.

#### Near contacts

Each row is a set of contacts that symmetry makes equal, in the first shell of its two elements. Two elements are listed if their shortest distance is within 1.25 times the larger of their nearest-neighbour distances. A shell ends at the widest gap in their distances that begins within 1.35 times the shortest. σ² is in Å². The last column is the share of the two atoms' separate motion at 300 K that their moving together removes.

| Pair | Length (Å) | In the primitive cell | σ² at 20 K | σ² at 100 K | σ² at 200 K | σ² at 300 K | σ² at 450 K | σ² at 600 K | Correlation |
| --- | --- | --- | --- | --- | --- | --- | --- | --- | --- |
| Sm–Br | 2.843 | 2 | 0.0021 | 0.0027 | 0.0043 | 0.0061 | 0.0089 | 0.0118 | 82% |
| Sm–Br | 2.855 | 2 | 0.0022 | 0.0028 | 0.0045 | 0.0065 | 0.0095 | 0.0126 | 83% |
| Sm–Br | 2.857 | 2 | 0.0022 | 0.0028 | 0.0046 | 0.0065 | 0.0096 | 0.0126 | 82% |
| Sm–Br | 2.860 | 2 | 0.0021 | 0.0028 | 0.0045 | 0.0065 | 0.0095 | 0.0126 | 81% |
| Sm–Br | 2.863 | 2 | 0.0022 | 0.0029 | 0.0047 | 0.0067 | 0.0098 | 0.0129 | 82% |
| Sm–Br | 2.864 | 2 | 0.0022 | 0.0029 | 0.0047 | 0.0067 | 0.0098 | 0.0130 | 83% |
| Sm–Br | 2.905 | 2 | 0.0022 | 0.0030 | 0.0050 | 0.0072 | 0.0106 | 0.0141 | 76% |
| Sm–Br | 2.930 | 2 | 0.0024 | 0.0035 | 0.0059 | 0.0085 | 0.0125 | 0.0166 | 78% |
| Sm–Br | 2.932 | 2 | 0.0023 | 0.0033 | 0.0055 | 0.0079 | 0.0117 | 0.0155 | 75% |
| Sm–Br | 2.934 | 2 | 0.0025 | 0.0036 | 0.0061 | 0.0088 | 0.0129 | 0.0171 | 76% |
| Sm–Br | 3.002 | 2 | 0.0026 | 0.0040 | 0.0070 | 0.0102 | 0.0151 | 0.0200 | 70% |
| Sm–Br | 3.002 | 2 | 0.0026 | 0.0040 | 0.0069 | 0.0101 | 0.0149 | 0.0198 | 68% |
| Sm–Br | 3.005 | 2 | 0.0027 | 0.0042 | 0.0073 | 0.0106 | 0.0156 | 0.0208 | 66% |
| Sm–Br | 3.011 | 2 | 0.0028 | 0.0044 | 0.0076 | 0.0112 | 0.0165 | 0.0219 | 68% |
| Sm–Br | 3.012 | 2 | 0.0027 | 0.0043 | 0.0075 | 0.0109 | 0.0162 | 0.0215 | 64% |
| Sm–Br | 3.015 | 2 | 0.0027 | 0.0043 | 0.0076 | 0.0110 | 0.0164 | 0.0217 | 64% |
| Sm–Br | 3.018 | 2 | 0.0028 | 0.0045 | 0.0079 | 0.0115 | 0.0170 | 0.0226 | 69% |
| Sm–Br | 3.021 | 2 | 0.0028 | 0.0044 | 0.0078 | 0.0114 | 0.0168 | 0.0223 | 64% |
| Sm–Br | 3.027 | 2 | 0.0029 | 0.0049 | 0.0086 | 0.0126 | 0.0187 | 0.0249 | 68% |
| Sm–Br | 3.028 | 2 | 0.0027 | 0.0043 | 0.0075 | 0.0109 | 0.0162 | 0.0215 | 61% |
| Sm–Br | 3.029 | 2 | 0.0028 | 0.0045 | 0.0079 | 0.0115 | 0.0171 | 0.0227 | 66% |
| Sm–Br | 3.037 | 2 | 0.0029 | 0.0047 | 0.0083 | 0.0121 | 0.0180 | 0.0239 | 67% |
| Sm–Br | 3.051 | 2 | 0.0028 | 0.0047 | 0.0082 | 0.0120 | 0.0179 | 0.0237 | 55% |
| Sm–Br | 3.061 | 2 | 0.0029 | 0.0049 | 0.0086 | 0.0126 | 0.0187 | 0.0249 | 62% |
| Sm–Br | 3.063 | 2 | 0.0029 | 0.0049 | 0.0087 | 0.0127 | 0.0189 | 0.0250 | 61% |
| Sm–Br | 3.163 | 2 | 0.0038 | 0.0078 | 0.0145 | 0.0215 | 0.0320 | 0.0426 | 41% |
| Sm–Br | 3.175 | 2 | 0.0037 | 0.0073 | 0.0135 | 0.0199 | 0.0296 | 0.0394 | 35% |
| Sm–Br | 3.182 | 2 | 0.0038 | 0.0075 | 0.0139 | 0.0205 | 0.0305 | 0.0406 | 33% |
| Au–Br | 2.580 | 2 | 0.0020 | 0.0030 | 0.0050 | 0.0072 | 0.0106 | 0.0141 | 77% |
| Sm–Au | 2.946 | 2 | 0.0018 | 0.0031 | 0.0055 | 0.0080 | 0.0119 | 0.0158 | 76% |
| Sm–Au | 2.972 | 2 | 0.0019 | 0.0033 | 0.0060 | 0.0088 | 0.0131 | 0.0174 | 70% |
| Sm–Au | 3.019 | 2 | 0.0021 | 0.0039 | 0.0071 | 0.0105 | 0.0156 | 0.0207 | 67% |
| Sm–Au | 3.022 | 2 | 0.0020 | 0.0038 | 0.0069 | 0.0101 | 0.0151 | 0.0200 | 63% |
| Au–Au | 2.586 | 1 | 0.0010 | 0.0013 | 0.0021 | 0.0029 | 0.0043 | 0.0057 | 88% |
| Au–Au | 2.609 | 2 | 0.0011 | 0.0015 | 0.0024 | 0.0034 | 0.0050 | 0.0066 | 87% |
| Au–Au | 2.640 | 1 | 0.0012 | 0.0017 | 0.0029 | 0.0042 | 0.0061 | 0.0081 | 86% |
| Au–Au | 2.649 | 1 | 0.0011 | 0.0016 | 0.0026 | 0.0037 | 0.0055 | 0.0073 | 85% |
| Au–Au | 2.679 | 2 | 0.0013 | 0.0020 | 0.0035 | 0.0051 | 0.0075 | 0.0099 | 80% |
| Au–Au | 2.818 | 2 | 0.0018 | 0.0034 | 0.0061 | 0.0090 | 0.0134 | 0.0179 | 57% |
| Au–Au | 3.041 | 2 | 0.0028 | 0.0082 | 0.0158 | 0.0235 | 0.0352 | 0.0469 | 18% |

Where a shell is narrow, a measurement sees its thermal σ² and the static variance of its lengths added together. By kind, and split at any gap of over 0.2 Å, these are:

| Pair | Contacts in the primitive cell | Mean length (Å) | Static variance (Å²) | Thermal σ² at 20 K (Å²) | At 300 K | Range of lengths (Å) | Range of σ² at 300 K |
| --- | --- | --- | --- | --- | --- | --- | --- |
| Sm–Br | 56 | 2.991 | 0.0089 | 0.0027 | 0.0109 | 2.843 to 3.182 | 0.0061 to 0.0215 |
| Au–Br | 2 | 2.580 | 0.0000 | 0.0020 | 0.0072 | 2.580 to 2.580 | 0.0072 to 0.0072 |
| Sm–Au | 8 | 2.990 | 0.0010 | 0.0020 | 0.0094 | 2.946 to 3.022 | 0.0080 to 0.0105 |
| Au–Au from 2.59 Å | 9 | 2.676 | 0.0066 | 0.0013 | 0.0051 | 2.586 to 2.818 | 0.0029 to 0.0090 |
| Au–Au from 3.04 Å | 2 | 3.041 | 0.0000 | 0.0028 | 0.0235 | 3.041 to 3.041 | 0.0235 to 0.0235 |

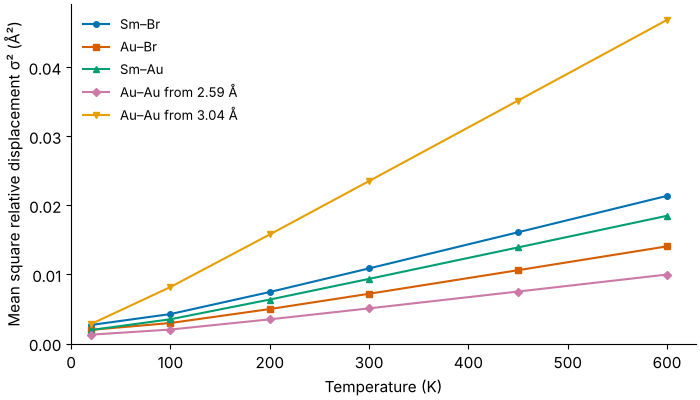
The mean σ² of each kind of near contact in S2. A stiff bond has a small value that rises slowly.

#### Pair distribution

Every pair within 13.5 Å adds a Gaussian of variance σ² at its distance. With ρᵢⱼ(r) the pairs of two elements per Å and per atom, each counted from both of its atoms, ρ the atoms per Å³ and w an element's weight, G(r) = Σ wᵢ·wⱼ·ρᵢⱼ(r)/(⟨w⟩²·r) − 4πr·ρ. Here ρ = 1/29.272. For X-rays w is taken as the atomic number, and for neutrons it is the natural element's scattering length in pymatgen's table. At 300 K, in 1/Å²:

| r (Å) | X-rays | neutrons |
| --- | --- | --- |
| 1.20 | −0.52 | −0.52 |
| 1.30 | −0.56 | −0.56 |
| 1.40 | −0.60 | −0.60 |
| 1.50 | −0.64 | −0.64 |
| 1.60 | −0.69 | −0.69 |
| 1.70 | −0.73 | −0.73 |
| 1.80 | −0.77 | −0.77 |
| 1.90 | −0.82 | −0.82 |
| 2.00 | −0.86 | −0.86 |
| 2.10 | −0.90 | −0.90 |
| 2.20 | −0.94 | −0.94 |
| 2.30 | −0.99 | −0.99 |
| 2.40 | −1.00 | −0.99 |
| 2.50 | −0.56 | −0.60 |
| 2.60 | 1.25 | 0.69 |
| 2.70 | 0.78 | 0.15 |
| 2.80 | 1.23 | −0.21 |
| 2.90 | 3.05 | 0.15 |
| 3.00 | 3.36 | 0.23 |
| 3.10 | 1.86 | −0.01 |
| 3.20 | 0.23 | −0.22 |
| 3.30 | −0.43 | −0.12 |
| 3.40 | −0.46 | 0.26 |
| 3.50 | −0.01 | 1.28 |
| 3.60 | 0.51 | 2.26 |
| 3.70 | 0.57 | 2.24 |
| 3.80 | 0.18 | 1.52 |
| 3.90 | −0.26 | 0.77 |
| 4.00 | −0.33 | 0.39 |
| 4.10 | 0.00 | 0.32 |
| 4.20 | 0.01 | 0.22 |
| 4.30 | −0.45 | −0.02 |
| 4.40 | −0.76 | −0.32 |
| 4.50 | −0.79 | −0.57 |
| 4.60 | −0.74 | −0.79 |
| 4.70 | −0.63 | −0.96 |
| 4.80 | −0.40 | −1.11 |
| 4.90 | −0.29 | −1.30 |
| 5.00 | −0.29 | −1.36 |
| 5.10 | −0.10 | −1.06 |
| 5.20 | 0.17 | −0.60 |
| 5.30 | 0.08 | −0.34 |
| 5.40 | 0.09 | 0.14 |
| 5.50 | 0.49 | 1.18 |
| 5.60 | 0.93 | 2.12 |
| 5.70 | 0.82 | 1.89 |
| 5.80 | 0.29 | 0.78 |
| 5.90 | −0.13 | −0.17 |
| 6.00 | −0.23 | −0.58 |
| 6.10 | −0.14 | −0.60 |
| 6.20 | −0.03 | −0.42 |
| 6.30 | 0.10 | −0.12 |
| 6.40 | 0.30 | 0.21 |
| 6.50 | 0.43 | 0.39 |
| 6.60 | 0.27 | 0.32 |
| 6.70 | −0.13 | 0.13 |
| 6.80 | −0.51 | −0.01 |
| 6.90 | −0.63 | −0.05 |
| 7.00 | −0.50 | −0.03 |
| 7.10 | −0.27 | −0.04 |
| 7.20 | −0.05 | −0.08 |
| 7.30 | 0.16 | −0.07 |
| 7.40 | 0.40 | 0.04 |
| 7.50 | 0.61 | 0.19 |
| 7.60 | 0.69 | 0.21 |
| 7.70 | 0.57 | 0.09 |
| 7.80 | 0.29 | −0.11 |
| 7.90 | −0.07 | −0.36 |
| 8.00 | −0.33 | −0.48 |

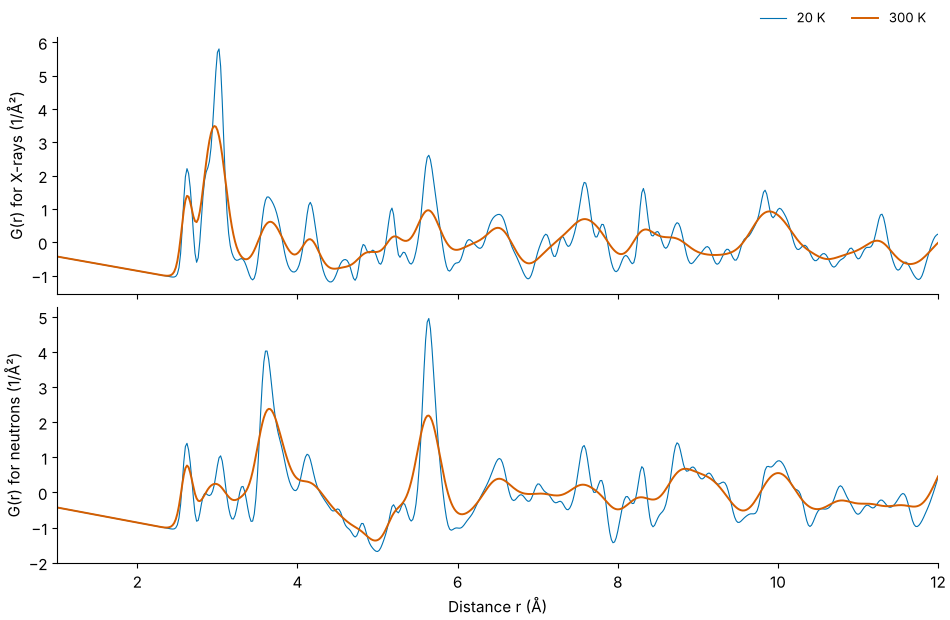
The reduced pair distribution function of S2 at 20 and 300 K, weighted for X-rays and for neutrons. The peaks' widths come from harmonic vibration alone, with no instrument's blur.

#### Kinetic energies and isotopes

An atom's kinetic energy K is half of its share of every mode's energy, and its mean force constant is its mass times its mean square angular frequency. K exceeds the classical 3kT/2 by an amount that, when hot, goes as the force constant over the mass, so among one element's sites the stiffest draws the heavy isotopes most. Modes too soft to count elsewhere are given their classical energy here. For a nominal isotope one unit heavier than the element's mean mass m, whether or not it has one, ln β = (K/kT − 3/2)/(m + 1), to first order in the mass. For the first site below at 300 K that is (39.783/25.852 − 1.5)/(79.90 + 1) = 0.48×10⁻³. Between two phases at equilibrium the difference of their 1000 ln β is the vibrational part of the fractionation, per thousand. In the heaviest elements the nucleus's size matters more.

| Element | Atoms | Nearest neighbour (Å) | K at 20 K (meV) | K at 300 K | K at 600 K | Force constant (N/m) | 1000 ln β at 300 K | At 600 K |
| --- | --- | --- | --- | --- | --- | --- | --- | --- |
| Br | 2 | 3.012 | 10.347 | 39.783 | 78.061 | 64 | 0.48 | 0.12 |
| Br | 2 | 3.005 | 10.428 | 39.800 | 78.070 | 65 | 0.49 | 0.12 |
| Br | 2 | 2.580 | 10.569 | 39.845 | 78.093 | 68 | 0.51 | 0.13 |
| Br | 2 | 2.860 | 10.302 | 39.787 | 78.064 | 64 | 0.48 | 0.12 |
| Br | 2 | 2.843 | 10.529 | 39.826 | 78.083 | 67 | 0.50 | 0.13 |
| Br | 2 | 2.905 | 10.118 | 39.733 | 78.036 | 61 | 0.46 | 0.11 |
| Br | 2 | 2.932 | 10.078 | 39.721 | 78.030 | 60 | 0.45 | 0.11 |
| Br | 2 | 3.029 | 10.116 | 39.737 | 78.038 | 61 | 0.46 | 0.12 |
| Br | 2 | 2.855 | 10.502 | 39.841 | 78.091 | 68 | 0.51 | 0.13 |
| Br | 2 | 3.002 | 10.593 | 39.833 | 78.087 | 67 | 0.50 | 0.13 |
| Br | 2 | 2.863 | 10.306 | 39.807 | 78.074 | 66 | 0.49 | 0.12 |
| Sm | 2 | 2.857 | 9.597 | 39.719 | 78.030 | 113 | 0.24 | 0.06 |
| Sm | 2 | 2.855 | 9.575 | 39.716 | 78.028 | 113 | 0.24 | 0.06 |
| Sm | 2 | 2.905 | 9.833 | 39.751 | 78.045 | 117 | 0.25 | 0.06 |
| Sm | 2 | 2.843 | 9.697 | 39.736 | 78.038 | 115 | 0.24 | 0.06 |
| Au | 2 | 2.580 | 8.243 | 39.573 | 77.956 | 125 | 0.16 | 0.04 |
| Au | 2 | 2.586 | 9.028 | 39.679 | 78.010 | 142 | 0.18 | 0.04 |
| Au | 2 | 2.649 | 8.509 | 39.528 | 77.933 | 118 | 0.15 | 0.04 |

### Limits

As a test, six supercells were drawn from the harmonic phonons' own distribution of displacements, with zero-point motion. This is the rms force that the harmonic constants miss in them, as a share of the whole, at the first of 100, 300 and 600 K where it passes 40%. The test's supercell is smaller than the phonons', and has harmonic constants of its own. A large share need not shift an element's mean frequency much.

| T (K) | All atoms of S2 | Br | Sm | Au |
| --- | --- | --- | --- | --- |
| 600 | 41% | 38% | 39% | 47% |

The motion is harmonic, so the peaks are symmetric. These values have no error bar of their own. The potential has no spins, so magnetic order, its heat capacity and its coupling to the lattice are left out. In S2 41% of the rms force at 600 K isn't harmonic, so its values at that temperature and above are rough. No separate long-range electric term is added to the phonons, so the splitting of longitudinal from transverse optical modes is missing at Γ and rough near it. Neutrons are strongly absorbed by natural Sm, and that absorption is left out.
